# Simulated properties of Cs6KTlZn6Au4Cl24, polymorph S15

The nominal charges in Cs6KTlZn6Au4Cl24 are Cs +1, K +1, Tl +1, Zn +2, Au +1 and Cl -1. A structure search gave the polymorphs and their orderings their names. “The learned potential” is the interatomic potential of that search. Our DFT code, like VASP, is a plane-wave DFT code. These logs supplement a report on the compound, whose other calculations supply the inputs that aren't derived here.

S15, an ordered state, as relaxed in r²SCAN+rVV10 with no U, in fractional coordinates:
P1; a 9.508, b 12.040, c 12.690, α 100.7, β 103.3, γ 112.9
Cs 0.739 0.113 0.020
Cs 0.798 0.287 0.417
Cs 0.427 0.450 0.347
Cs 0.474 0.591 0.758
Cs 0.093 0.749 0.690
Cs 0.164 0.930 0.085
K 0.743 0.576 0.103
Tl 0.158 0.471 0.001
Zn 0.209 0.098 0.446
Zn 0.361 0.239 0.002
Zn 0.820 0.455 0.758
Zn 0.076 0.579 0.351
Zn 0.540 0.804 0.103
Zn 0.679 0.940 0.655
Au 0.056 0.173 0.655
Au 0.485 0.155 0.717
Au 0.391 0.869 0.375
Au 0.836 0.868 0.449
Cl 0.593 0.317 0.152
Cl 0.951 0.956 0.325
Cl 0.621 0.028 0.517
Cl 0.180 0.269 0.537
Cl 0.321 0.052 0.894
Cl 0.372 0.150 0.348
Cl 0.720 0.311 0.855
Cl 0.523 0.891 0.759
Cl 0.274 0.625 0.510
Cl 0.635 0.429 0.598
Cl 0.160 0.220 0.076
Cl 0.881 0.635 0.890
Cl 0.019 0.392 0.234
Cl 0.031 0.441 0.717
Cl 0.502 0.653 0.192
Cl 0.387 0.389 0.911
Cl 0.717 0.771 0.568
Cl 0.310 0.725 0.949
Cl 0.867 0.600 0.388
Cl 0.574 0.990 0.208
Cl 0.935 0.086 0.777
Cl 0.740 0.820 0.030
Cl 0.255 0.996 0.576
Cl 0.156 0.712 0.237
Cs has 9 Cl at 3.37–4.05 Å (uncounted ones from 4.05); K has 7 Cl at 3.13–3.45 Å; Tl has 7 Cl at 3.07–3.66 Å; Zn has 4 Cl at 2.19–2.38 Å; Au has 2 Cl at 2.30–2.31 Å.
By those neighbours, the Cs polyhedra share corners, edges and faces with one another and form sheets; no two K share an anion; no two Tl share an anion; no two Zn share an anion; no two Au share an anion. All the bonds between cations and anions together form a three-dimensional network.

A calculation below may use another cell or other axes, or relax the structure again.

## Charges and bonding of Cs6KTlZn6Au4Cl24 in polymorph S15

It is one ordered structure, in space group P1.

Bader's analysis divides space at the surfaces across which the electron density has no gradient, so that each nucleus has a basin. The basins were found in the density of all electrons, rebuilt from the projector-augmented waves, with the weights of Yu and Trinkle in critic2. The smooth valence density was then added up in them, since a grid can't resolve the cusps at the nuclei.

The cell has 42 atoms, and these vectors in Å, which fix the axes x, y and z and all fractional coordinates: a₁ = (9.5076, 0.0105, -0.0030); a₂ = (-4.7064, 11.0824, -0.0063); a₃ = (-2.9148, -3.7833, 11.7570). The density is that of r²SCAN+rVV10 in VASP at 600 eV, on a 3×2×2 mesh of k-points, and is tabulated on a grid of 160×216×216 points.

```
       N       E                     dE             d eps       ncg     rms          rms(c)
DAV:   1    -0.668320314690E+03   -0.66832E+03   -0.92424E+00  5835   0.166E+01    0.888E+00
DAV:   2    -0.668270624019E+03    0.49691E-01   -0.94305E-01  6465   0.151E+01    0.558E+00
DAV:   3    -0.668256423825E+03    0.14200E-01   -0.15855E-01  6945   0.491E+00    0.130E+00
DAV:   4    -0.668263385060E+03   -0.69612E-02   -0.81976E-02  6765   0.124E+00    0.572E-01
DAV:   5    -0.668260828496E+03    0.25566E-02   -0.59579E-03  6885   0.568E-01    0.381E-01
DAV:   6    -0.668260482793E+03    0.34570E-03   -0.53003E-03  7245   0.352E-01    0.160E-01
DAV:   7    -0.668260547286E+03   -0.64494E-04   -0.62609E-04  6495   0.233E-01    0.762E-02
DAV:   8    -0.668260521525E+03    0.25762E-04   -0.56597E-05  4350   0.134E-01    0.429E-02
DAV:   9    -0.668260496104E+03    0.25421E-04   -0.15666E-04  4695   0.620E-02    0.217E-02
DAV:  10    -0.668260494858E+03    0.12460E-05   -0.37910E-05  3570   0.396E-02
   1 F= -.66826049E+03 E0= -.66826049E+03  d E =-.598878E-37
```

This is critic2's table, with the atoms in order of atomic number. Volumes are in bohr³, each of 0.14818 Å³. The last column has the valence electrons in each basin, and the columns cp, ncp and mult, which label the sites, aren't used. Nor are Pop and Lap, the sums of the whole density and its Laplacian, which the cusps spoil.

```
* Integrated atomic properties
# Integrable properties 1 to 4
# Id   cp   ncp   Name  Z   mult     Volume            Pop             Lap          electrons
  1    1    1      Cl   17  --   2.23009236E+02  1.77530927E+01 -1.26235015E+00  7.71831009E+00
  2    2    2      Cl   17  --   2.19174620E+02  1.75570516E+01  6.50031472E-02  7.48917892E+00
  3    3    3      Cl   17  --   1.80073467E+02  1.72330894E+01  2.81462865E-01  7.49469908E+00
  4    4    4      Cl   17  --   2.09623681E+02  1.78647141E+01 -6.14184802E-01  7.51374018E+00
  5    5    5      Cl   17  --   2.20053278E+02  1.78143393E+01 -2.27567945E-01  7.68912227E+00
  6    6    6      Cl   17  --   2.14052309E+02  1.75252775E+01  1.10887873E+01  7.66115862E+00
  7    7    7      Cl   17  --   2.04223073E+02  1.74326672E+01 -1.90475573E+00  7.52798647E+00
  8    8    8      Cl   17  --   2.11781036E+02  1.75093959E+01  1.08343365E+01  7.65913408E+00
  9    9    9      Cl   17  --   2.27558362E+02  1.77829135E+01  6.45609468E-01  7.69541643E+00
  10   10   10     Cl   17  --   2.29494979E+02  1.75404422E+01  6.40926208E-01  7.70007032E+00
  11   11   11     Cl   17  --   2.28306859E+02  1.74519358E+01  5.39354678E+00  7.70474371E+00
  12   12   12     Cl   17  --   2.36213466E+02  1.84175064E+01  7.25715232E-01  7.70958925E+00
  13   13   13     Cl   17  --   2.35003424E+02  1.75106165E+01 -8.26622685E-01  7.70013519E+00
  14   14   14     Cl   17  --   2.17400700E+02  1.84706860E+01  7.49575000E+00  7.68193657E+00
  15   15   15     Cl   17  --   2.14240998E+02  1.74328389E+01 -8.35866045E-01  7.69469825E+00
  16   16   16     Cl   17  --   2.15398177E+02  1.87933072E+01  1.66887229E+00  7.69143420E+00
  17   17   17     Cl   17  --   2.09211870E+02  1.76478198E+01 -1.04576356E+00  7.51669177E+00
  18   18   18     Cl   17  --   2.11978703E+02  1.78312223E+01  2.94975264E-01  7.69767535E+00
  19   19   19     Cl   17  --   2.23869862E+02  1.77700401E+01 -4.24872319E+00  7.69134876E+00
  20   20   20     Cl   17  --   2.17555221E+02  1.83126652E+01  1.98556724E+00  7.68781646E+00
  21   21   21     Cl   17  --   2.18385696E+02  1.75739135E+01 -2.50463348E-01  7.48571747E+00
  22   22   22     Cl   17  --   2.34872561E+02  1.74453369E+01  6.06365003E-01  7.71606487E+00
  23   23   23     Cl   17  --   1.79485328E+02  1.72446904E+01  1.38117497E+00  7.49495139E+00
  24   24   24     Cl   17  --   2.04611874E+02  1.81292971E+01  2.20056005E+00  7.53876613E+00
  25   25   25     K    19  --   1.54366929E+02  1.79979319E+01 -1.87870871E+00  8.12286947E+00
  26   26   26     Zn   30  --   8.32787818E+01  2.82990653E+01  7.03513521E-01  1.08528771E+01
  27   27   27     Zn   30  --   8.24532936E+01  2.78826504E+01  1.12925912E+00  1.08626299E+01
  28   28   28     Zn   30  --   8.27320434E+01  2.79102067E+01 -3.78823490E-01  1.08711295E+01
  29   29   29     Zn   30  --   8.35653332E+01  2.96002770E+01  6.65936326E+00  1.08738617E+01
  30   30   30     Zn   30  --   8.20434968E+01  2.80396495E+01  1.17407263E-01  1.08629699E+01
  31   31   31     Zn   30  --   8.31825749E+01  2.77833667E+01  1.93544497E-01  1.08522270E+01
  32   32   32     Cs   55  --   2.56484300E+02  5.26035173E+01 -1.46132113E+00  8.12466946E+00
  33   33   33     Cs   55  --   2.59853771E+02  5.32285251E+01 -1.26099154E+00  8.11873555E+00
  34   34   34     Cs   55  --   2.53822306E+02  5.33294495E+01 -4.18973357E+00  8.12181537E+00
  35   35   35     Cs   55  --   2.55294835E+02  5.40970387E+01 -4.46097835E+00  8.12226324E+00
  36   36   36     Cs   55  --   2.61878271E+02  5.78514154E+01 -6.30886835E+00  8.11706237E+00
  37   37   37     Cs   55  --   2.57446832E+02  5.24818340E+01 -4.75571988E+00  8.12721710E+00
  38   38   38     Au   79  --   1.88936747E+02  7.46440700E+01 -1.17522164E+00  1.86483604E+01
  39   39   39     Au   79  --   1.91094377E+02  7.63311429E+01 -6.23747090E+00  1.86387655E+01
  40   40   40     Au   79  --   1.89610217E+02  7.64336863E+01 -9.23596338E+00  1.86320771E+01
  41   41   41     Au   79  --   1.87203892E+02  7.68538048E+01 -1.25221513E+00  1.86460182E+01
  42   42   42     Tl   81  --   2.22353486E+02  7.64581797E+01 -2.99426456E-01  1.42440651E+01
------------------------------------------------------------------------------------------------
  Sum                            8.36118027E+03  1.31787067E+03  3.74676956E-11  3.94000000E+02
```

critic2 took 22.4 s, reading the grids included, with 16 threads (AMD EPYC).

The basins hold 394.000 of the cell's 394 valence electrons, and fill 1239.00 of its 1239.00 Å³. An atom's charge is the valence count that the calculation gives it, less the electrons N in its basin. Its radius is that of a sphere of the basin's volume.

| Site | Atoms | Fractional position | Valence | N | Charge (e) | Volume (Å³) | Radius (Å) |
| --- | --- | --- | --- | --- | --- | --- | --- |
| Cs1 | 1 | 0.739 0.113 0.020 | 9 | 8.125 | +0.875 | 38.01 | 2.09 |
| Cs2 | 1 | 0.798 0.287 0.417 | 9 | 8.119 | +0.881 | 38.51 | 2.09 |
| Cs3 | 1 | 0.427 0.450 0.347 | 9 | 8.122 | +0.878 | 37.61 | 2.08 |
| Cs4 | 1 | 0.474 0.591 0.758 | 9 | 8.122 | +0.878 | 37.83 | 2.08 |
| Cs5 | 1 | 0.093 0.749 0.690 | 9 | 8.117 | +0.883 | 38.81 | 2.10 |
| Cs6 | 1 | 0.164 0.930 0.085 | 9 | 8.127 | +0.873 | 38.15 | 2.09 |
| K | 1 | 0.743 0.576 0.103 | 9 | 8.123 | +0.877 | 22.87 | 1.76 |
| Tl | 1 | 0.158 0.471 0.001 | 15 | 14.244 | +0.756 | 32.95 | 1.99 |
| Zn1 | 1 | 0.209 0.098 0.446 | 12 | 10.853 | +1.147 | 12.34 | 1.43 |
| Zn2 | 1 | 0.361 0.239 0.002 | 12 | 10.863 | +1.137 | 12.22 | 1.43 |
| Zn3 | 1 | 0.820 0.455 0.758 | 12 | 10.871 | +1.129 | 12.26 | 1.43 |
| Zn4 | 1 | 0.076 0.579 0.351 | 12 | 10.874 | +1.126 | 12.38 | 1.44 |
| Zn5 | 1 | 0.540 0.804 0.103 | 12 | 10.863 | +1.137 | 12.16 | 1.43 |
| Zn6 | 1 | 0.679 0.940 0.655 | 12 | 10.852 | +1.148 | 12.33 | 1.43 |
| Au1 | 1 | 0.056 0.173 0.655 | 19 | 18.648 | +0.352 | 28.00 | 1.88 |
| Au2 | 1 | 0.485 0.155 0.717 | 19 | 18.639 | +0.361 | 28.32 | 1.89 |
| Au3 | 1 | 0.391 0.869 0.375 | 19 | 18.632 | +0.368 | 28.10 | 1.89 |
| Au4 | 1 | 0.836 0.868 0.449 | 19 | 18.646 | +0.354 | 27.74 | 1.88 |
| Cl1 | 1 | 0.593 0.317 0.152 | 7 | 7.718 | -0.718 | 33.05 | 1.99 |
| Cl2 | 1 | 0.951 0.956 0.325 | 7 | 7.489 | -0.489 | 32.48 | 1.98 |
| Cl3 | 1 | 0.621 0.028 0.517 | 7 | 7.495 | -0.495 | 26.68 | 1.85 |
| Cl4 | 1 | 0.180 0.269 0.537 | 7 | 7.514 | -0.514 | 31.06 | 1.95 |
| Cl5 | 1 | 0.321 0.052 0.894 | 7 | 7.689 | -0.689 | 32.61 | 1.98 |
| Cl6 | 1 | 0.372 0.150 0.348 | 7 | 7.661 | -0.661 | 31.72 | 1.96 |
| Cl7 | 1 | 0.720 0.311 0.855 | 7 | 7.528 | -0.528 | 30.26 | 1.93 |
| Cl8 | 1 | 0.523 0.891 0.759 | 7 | 7.659 | -0.659 | 31.38 | 1.96 |
| Cl9 | 1 | 0.274 0.625 0.510 | 7 | 7.695 | -0.695 | 33.72 | 2.00 |
| Cl10 | 1 | 0.635 0.429 0.598 | 7 | 7.700 | -0.700 | 34.01 | 2.01 |
| Cl11 | 1 | 0.160 0.220 0.076 | 7 | 7.705 | -0.705 | 33.83 | 2.01 |
| Cl12 | 1 | 0.881 0.635 0.890 | 7 | 7.710 | -0.710 | 35.00 | 2.03 |
| Cl13 | 1 | 0.019 0.392 0.234 | 7 | 7.700 | -0.700 | 34.82 | 2.03 |
| Cl14 | 1 | 0.031 0.441 0.717 | 7 | 7.682 | -0.682 | 32.22 | 1.97 |
| Cl15 | 1 | 0.502 0.653 0.192 | 7 | 7.695 | -0.695 | 31.75 | 1.96 |
| Cl16 | 1 | 0.387 0.389 0.911 | 7 | 7.691 | -0.691 | 31.92 | 1.97 |
| Cl17 | 1 | 0.717 0.771 0.568 | 7 | 7.517 | -0.517 | 31.00 | 1.95 |
| Cl18 | 1 | 0.310 0.725 0.949 | 7 | 7.698 | -0.698 | 31.41 | 1.96 |
| Cl19 | 1 | 0.867 0.600 0.388 | 7 | 7.691 | -0.691 | 33.17 | 1.99 |
| Cl20 | 1 | 0.574 0.990 0.208 | 7 | 7.688 | -0.688 | 32.24 | 1.97 |
| Cl21 | 1 | 0.935 0.086 0.777 | 7 | 7.486 | -0.486 | 32.36 | 1.98 |
| Cl22 | 1 | 0.740 0.820 0.030 | 7 | 7.716 | -0.716 | 34.80 | 2.03 |
| Cl23 | 1 | 0.255 0.996 0.576 | 7 | 7.495 | -0.495 | 26.60 | 1.85 |
| Cl24 | 1 | 0.156 0.712 0.237 | 7 | 7.539 | -0.539 | 30.32 | 1.93 |

For an error bar the charges were found again in r²SCAN with lighter settings: 500 eV, a 1×1×1 mesh, a grid of 144×180×180 points and no rVV10.

```
* Integrated atomic properties
# Integrable properties 1 to 4
# Id   cp   ncp   Name  Z   mult     Volume            Pop             Lap          electrons
  1    1    1      Cl   17  --   2.23022808E+02  1.76241083E+01 -6.44498644E-01  7.72017883E+00
  2    2    2      Cl   17  --   2.19269215E+02  1.72758793E+01 -7.48847882E-01  7.48883786E+00
  3    3    3      Cl   17  --   1.80293410E+02  1.74803400E+01  1.09317162E+00  7.49691255E+00
  4    4    4      Cl   17  --   2.09596410E+02  1.72545540E+01  4.83890624E-01  7.51415321E+00
  5    5    5      Cl   17  --   2.19890196E+02  1.79396324E+01 -9.51452437E-01  7.69158695E+00
  6    6    6      Cl   17  --   2.13814503E+02  1.73958865E+01 -3.47255461E+00  7.66167776E+00
  7    7    7      Cl   17  --   2.04416153E+02  1.77954787E+01  9.40205885E-01  7.52935132E+00
  8    8    8      Cl   17  --   2.11505403E+02  1.72890803E+01  3.83525870E+00  7.65969035E+00
  9    9    9      Cl   17  --   2.27469159E+02  1.74662839E+01  6.05099961E-01  7.69744110E+00
  10   10   10     Cl   17  --   2.29425004E+02  1.73102088E+01 -7.43159604E-01  7.70177750E+00
  11   11   11     Cl   17  --   2.28381056E+02  1.74557801E+01 -4.43743602E+00  7.70616747E+00
  12   12   12     Cl   17  --   2.36366420E+02  1.78771199E+01 -4.36307661E-01  7.71215539E+00
  13   13   13     Cl   17  --   2.35125622E+02  1.78671033E+01  2.83285366E+00  7.70243570E+00
  14   14   14     Cl   17  --   2.17365097E+02  1.77590380E+01  1.86555798E+01  7.68280421E+00
  15   15   15     Cl   17  --   2.14188260E+02  1.72901112E+01  9.75802971E-02  7.69705105E+00
  16   16   16     Cl   17  --   2.15354664E+02  1.83581934E+01 -3.03161617E-01  7.69210740E+00
  17   17   17     Cl   17  --   2.09196487E+02  1.72414582E+01 -6.63477818E-01  7.51698649E+00
  18   18   18     Cl   17  --   2.12002067E+02  1.77756806E+01  5.07499755E-01  7.69936310E+00
  19   19   19     Cl   17  --   2.23896923E+02  1.84394816E+01  1.39161507E+01  7.69250872E+00
  20   20   20     Cl   17  --   2.17410499E+02  1.72621095E+01 -3.30934455E-01  7.69028461E+00
  21   21   21     Cl   17  --   2.18526621E+02  1.74691755E+01  1.33960377E+00  7.48534017E+00
  22   22   22     Cl   17  --   2.34968678E+02  1.73118337E+01 -6.49558699E+00  7.71776367E+00
  23   23   23     Cl   17  --   1.79708182E+02  1.71303502E+01 -1.34369210E+01  7.49740251E+00
  24   24   24     Cl   17  --   2.04664801E+02  1.71241828E+01  1.29609154E+00  7.54028320E+00
  25   25   25     K    19  --   1.54543035E+02  1.75866501E+01  1.34975641E+00  8.12101478E+00
  26   26   26     Zn   30  --   8.33241352E+01  2.76641460E+01 -1.65187946E+00  1.08520294E+01
  27   27   27     Zn   30  --   8.24056141E+01  2.81911925E+01  3.50596396E-01  1.08615474E+01
  28   28   28     Zn   30  --   8.27514331E+01  2.88932364E+01 -2.92208935E+00  1.08707355E+01
  29   29   29     Zn   30  --   8.35811068E+01  3.00821261E+01 -1.02836293E+01  1.08730929E+01
  30   30   30     Zn   30  --   8.20030424E+01  2.77879164E+01  4.54169726E-01  1.08620171E+01
  31   31   31     Zn   30  --   8.32241453E+01  2.87790080E+01  3.59502599E-01  1.08514687E+01
  32   32   32     Cs   55  --   2.56473794E+02  5.20220669E+01  5.61906447E+00  8.12232844E+00
  33   33   33     Cs   55  --   2.59864434E+02  5.34335159E+01 -1.11757420E+00  8.11663171E+00
  34   34   34     Cs   55  --   2.53873502E+02  5.21785849E+01  1.29641417E+00  8.11990684E+00
  35   35   35     Cs   55  --   2.55312665E+02  5.20835454E+01  2.76918240E+00  8.12033713E+00
  36   36   36     Cs   55  --   2.61849807E+02  5.24085536E+01 -1.28950237E+00  8.11495375E+00
  37   37   37     Cs   55  --   2.57430661E+02  5.21610943E+01  4.63544843E+00  8.12490961E+00
  38   38   38     Au   79  --   1.88915850E+02  8.67058894E+01  1.84500935E+01  1.86455545E+01
  39   39   39     Au   79  --   1.90913882E+02  9.67566560E+01 -2.76735016E+01  1.86363194E+01
  40   40   40     Au   79  --   1.89406531E+02  7.30497148E+01  4.61182138E+00  1.86292548E+01
  41   41   41     Au   79  --   1.87209712E+02  7.44582350E+01 -2.24828837E+00  1.86435008E+01
  42   42   42     Tl   81  --   2.22239279E+02  7.89105466E+01 -5.64823238E+00  1.42401369E+01
------------------------------------------------------------------------------------------------
  Sum                            8.36118027E+03  1.33434575E+03 -2.26094699E-11  3.94000001E+02
```

critic2 took 24.6 s, reading the grids included, with 16 threads (Intel(R) Xeon(R) Processor).

Then they were found with those settings in the hybrid HSE06.

```
       N       E                     dE             d eps       ncg     rms          rms(c)
DAV:   1    -0.154790861304E+03   -0.15479E+03   -0.54893E+00   720   0.370E+01    0.309E+01
DAV:   2    -0.154906120169E+03   -0.11526E+00   -0.10346E+00   720   0.399E+00    0.264E+01
DAV:   3    -0.154902234080E+03    0.38861E-02   -0.82144E-02   840   0.250E+00    0.208E+01
DAV:   4    -0.154899495413E+03    0.27387E-02   -0.14784E-02   660   0.125E+00    0.159E+01
DAV:   5    -0.154899259583E+03    0.23583E-03   -0.79419E-03   600   0.414E-01    0.121E+01
DAV:   6    -0.154899370570E+03   -0.11099E-03   -0.85619E-04   420   0.149E-01    0.926E+00
DAV:   7    -0.154899462023E+03   -0.91453E-04   -0.67585E-04   420   0.149E-01    0.702E+00
DAV:   8    -0.154899553947E+03   -0.91924E-04   -0.50725E-04   420   0.148E-01    0.534E+00
DAV:   9    -0.154899635763E+03   -0.81816E-04   -0.40706E-04   420   0.144E-01    0.407E+00
DAV:  10    -0.154899700964E+03   -0.65201E-04   -0.29704E-04   420   0.116E-01    0.312E+00
DAV:  11    -0.154899749978E+03   -0.49014E-04   -0.21787E-04   420   0.103E-01    0.239E+00
DAV:  12    -0.154899784749E+03   -0.34772E-04   -0.14909E-04   420   0.866E-02    0.184E+00
DAV:  13    -0.154899809551E+03   -0.24802E-04   -0.11154E-04   420   0.738E-02    0.142E+00
DAV:  14    -0.154899826345E+03   -0.16793E-04   -0.71542E-05   420   0.617E-02
   1 F= -.15489983E+03 E0= -.15489983E+03  d E =-.206267E-77
```

```
* Integrated atomic properties
# Integrable properties 1 to 4
# Id   cp   ncp   Name  Z   mult     Volume            Pop             Lap          electrons
  1    1    1      Cl   17  --   2.23195774E+02  1.76271323E+01 -8.23441910E-01  7.72197371E+00
  2    2    2      Cl   17  --   2.20235164E+02  1.72842314E+01 -3.26357373E-01  7.49788034E+00
  3    3    3      Cl   17  --   1.81237073E+02  1.74898113E+01  1.63890491E+00  7.50748072E+00
  4    4    4      Cl   17  --   2.10194274E+02  1.72610125E+01  8.28907860E-02  7.52151357E+00
  5    5    5      Cl   17  --   2.20254331E+02  1.79446209E+01 -1.06354966E+00  7.69638420E+00
  6    6    6      Cl   17  --   2.14231820E+02  1.74007535E+01 -3.33777626E+00  7.66681224E+00
  7    7    7      Cl   17  --   2.05059424E+02  1.78033704E+01  1.31437308E+00  7.53763622E+00
  8    8    8      Cl   17  --   2.11898662E+02  1.72941041E+01  1.01109985E+01  7.66501881E+00
  9    9    9      Cl   17  --   2.27999500E+02  1.74710454E+01  5.44392319E-01  7.70216995E+00
  10   10   10     Cl   17  --   2.29923395E+02  1.73145992E+01  1.47025330E-01  7.70620018E+00
  11   11   11     Cl   17  --   2.28608848E+02  1.74610414E+01 -4.84927899E+00  7.71062869E+00
  12   12   12     Cl   17  --   2.36547638E+02  1.78809789E+01 -3.31028973E-01  7.71506968E+00
  13   13   13     Cl   17  --   2.35455988E+02  1.78721898E+01  2.72842702E+00  7.70674644E+00
  14   14   14     Cl   17  --   2.17896012E+02  1.77656244E+01  1.83253799E+01  7.68945696E+00
  15   15   15     Cl   17  --   2.14832545E+02  1.72977689E+01  2.16789075E-01  7.70414002E+00
  16   16   16     Cl   17  --   2.16001331E+02  1.83658616E+01  3.14761022E-01  7.69935645E+00
  17   17   17     Cl   17  --   2.09779124E+02  1.72479825E+01 -6.76615605E-01  7.52415027E+00
  18   18   18     Cl   17  --   2.12357069E+02  1.77818306E+01  6.29836368E-01  7.70454322E+00
  19   19   19     Cl   17  --   2.24296259E+02  1.84441073E+01  1.35466111E+01  7.69669250E+00
  20   20   20     Cl   17  --   2.17784813E+02  1.72671597E+01 -4.09253115E-01  7.69497167E+00
  21   21   21     Cl   17  --   2.19502133E+02  1.74777151E+01 -8.67186404E-01  7.49500951E+00
  22   22   22     Cl   17  --   2.35046958E+02  1.73146192E+01 -6.40779363E+00  7.71935992E+00
  23   23   23     Cl   17  --   1.80627574E+02  1.71395609E+01 -1.36892932E+01  7.50772325E+00
  24   24   24     Cl   17  --   2.05217515E+02  1.71314366E+01  1.01730881E+00  7.54758542E+00
  25   25   25     K    19  --   1.55006974E+02  1.75866378E+01  1.09539720E+00  8.12025325E+00
  26   26   26     Zn   30  --   8.23847795E+01  2.76548390E+01 -1.57958617E+00  1.08430579E+01
  27   27   27     Zn   30  --   8.16225461E+01  2.81844686E+01  3.47952315E-01  1.08547402E+01
  28   28   28     Zn   30  --   8.19117842E+01  2.88857787E+01 -2.82810925E+00  1.08634049E+01
  29   29   29     Zn   30  --   8.27036346E+01  3.00744989E+01 -1.01670422E+01  1.08655671E+01
  30   30   30     Zn   30  --   8.12328647E+01  2.77810823E+01  4.84207922E-01  1.08551136E+01
  31   31   31     Zn   30  --   8.22737562E+01  2.87693491E+01  5.41372785E-01  1.08421232E+01
  32   32   32     Cs   55  --   2.56041072E+02  5.20197794E+01  5.79533058E+00  8.11934569E+00
  33   33   33     Cs   55  --   2.59627377E+02  5.34310863E+01 -1.09391667E+00  8.11424960E+00
  34   34   34     Cs   55  --   2.53487657E+02  5.21762433E+01  1.12998713E+00  8.11679664E+00
  35   35   35     Cs   55  --   2.54925499E+02  5.20811642E+01  2.16298792E+00  8.11728813E+00
  36   36   36     Cs   55  --   2.61620475E+02  5.24060571E+01 -1.43402313E+00  8.11248209E+00
  37   37   37     Cs   55  --   2.57022413E+02  5.21588091E+01  4.58543561E+00  8.12169717E+00
  38   38   38     Au   79  --   1.87752078E+02  8.66906366E+01  1.77477769E+01  1.86318642E+01
  39   39   39     Au   79  --   1.89645367E+02  9.67398777E+01 -3.12950163E+01  1.86210646E+01
  40   40   40     Au   79  --   1.88127377E+02  7.30333705E+01  4.31200478E+00  1.86135420E+01
  41   41   41     Au   79  --   1.86034565E+02  7.44436266E+01 -1.82388065E+00  1.86297567E+01
  42   42   42     Tl   81  --   2.21576824E+02  7.88891922E+01 -5.81700170E+00  1.42191499E+01
------------------------------------------------------------------------------------------------
  Sum                            8.36118027E+03  1.33434506E+03 -5.55262503E-11  3.94000001E+02
```

The error bar is the root of the sum of the squares of the two changes in each element's mean. It covers the settings and the choice between these two functionals, and not the choice of how to divide space.

| Element | First run (e) | Lighter settings (e) | HSE06 (e) | ± |
| --- | --- | --- | --- | --- |
| Cs | +0.878 | +0.880 | +0.883 | 0.004 |
| K | +0.877 | +0.879 | +0.880 | 0.002 |
| Tl | +0.756 | +0.760 | +0.781 | 0.021 |
| Zn | +1.137 | +1.138 | +1.146 | 0.008 |
| Au | +0.359 | +0.361 | +0.376 | 0.015 |
| Cl | -0.632 | -0.633 | -0.639 | 0.006 |

Hirshfeld's rule divides space otherwise. It shares the density at each point among the atoms in proportion to their free, neutral densities, and usually gives smaller charges. Here it was applied to the smooth valence density of the first run.

```
* Integrated atomic properties
# Integrable properties 1 to 4
# Id   cp   ncp   Name  Z   mult     Volume            Pop             Lap          electrons
  1    1    1      Cl   17  --   1.69041701E+02  1.72555967E+01 -9.68892558E-01  7.22358169E+00
  2    2    2      Cl   17  --   1.70323797E+02  1.71523272E+01 -5.20473610E-01  7.08572075E+00
  3    3    3      Cl   17  --   1.51975122E+02  1.68412434E+01 -4.63820025E-01  7.10410991E+00
  4    4    4      Cl   17  --   1.65268178E+02  1.74333299E+01 -6.07870126E-01  7.08412045E+00
  5    5    5      Cl   17  --   1.69554514E+02  1.73552047E+01 -8.52728144E-01  7.23210587E+00
  6    6    6      Cl   17  --   1.67279984E+02  1.70684894E+01 -8.10426719E-01  7.20666569E+00
  7    7    7      Cl   17  --   1.61031076E+02  1.70033754E+01 -6.13167871E-01  7.10019949E+00
  8    8    8      Cl   17  --   1.66128682E+02  1.70551495E+01 -8.04139658E-01  7.20718514E+00
  9    9    9      Cl   17  --   1.73747525E+02  1.73149698E+01 -8.64680426E-01  7.22972483E+00
  10   10   10     Cl   17  --   1.75056810E+02  1.70678866E+01 -8.86825085E-01  7.22984796E+00
  11   11   11     Cl   17  --   1.71328562E+02  1.69748869E+01 -9.22425352E-01  7.22974575E+00
  12   12   12     Cl   17  --   1.72630405E+02  1.79232326E+01 -9.49433692E-01  7.21791164E+00
  13   13   13     Cl   17  --   1.72725109E+02  1.70280788E+01 -9.18503056E-01  7.21987446E+00
  14   14   14     Cl   17  --   1.68108257E+02  1.80010702E+01 -8.70881011E-01  7.21436438E+00
  15   15   15     Cl   17  --   1.65758085E+02  1.69585858E+01 -8.99804066E-01  7.22228115E+00
  16   16   16     Cl   17  --   1.66189320E+02  1.83170166E+01 -9.06126241E-01  7.21674248E+00
  17   17   17     Cl   17  --   1.64044318E+02  1.72161722E+01 -6.12698997E-01  7.08681849E+00
  18   18   18     Cl   17  --   1.63725030E+02  1.73423125E+01 -9.58020288E-01  7.21071544E+00
  19   19   19     Cl   17  --   1.70876285E+02  1.72878967E+01 -8.94415611E-01  7.21164146E+00
  20   20   20     Cl   17  --   1.68459475E+02  1.78527307E+01 -8.51866801E-01  7.23001596E+00
  21   21   21     Cl   17  --   1.71938825E+02  1.71807816E+01 -4.87081258E-01  7.09377961E+00
  22   22   22     Cl   17  --   1.73183220E+02  1.69549508E+01 -9.51270184E-01  7.22829854E+00
  23   23   23     Cl   17  --   1.51766253E+02  1.68526898E+01 -4.60040534E-01  7.10421518E+00
  24   24   24     Cl   17  --   1.60500324E+02  1.76892919E+01 -6.57720239E-01  7.10049453E+00
  25   25   25     K    19  --   2.57575498E+02  1.86787541E+01  1.74277776E+00  8.79524499E+00
  26   26   26     Zn   30  --   1.40270596E+02  2.91145777E+01  8.84350952E-01  1.16676804E+01
  27   27   27     Zn   30  --   1.37585157E+02  2.86978953E+01  7.62925072E-01  1.16778611E+01
  28   28   28     Zn   30  --   1.39051488E+02  2.87190311E+01  7.40789213E-01  1.16797100E+01
  29   29   29     Zn   30  --   1.39844580E+02  3.04036733E+01  7.12628590E-01  1.16772827E+01
  30   30   30     Zn   30  --   1.36257684E+02  2.88542857E+01  7.58676399E-01  1.16776038E+01
  31   31   31     Zn   30  --   1.39897485E+02  2.85991240E+01  8.94558707E-01  1.16672700E+01
  32   32   32     Cs   55  --   3.68740013E+02  5.32881280E+01  1.95902357E+00  8.80240743E+00
  33   33   33     Cs   55  --   3.65999728E+02  5.39098390E+01  1.95585081E+00  8.79333373E+00
  34   34   34     Cs   55  --   3.57097495E+02  5.40170791E+01  1.96474497E+00  8.80271452E+00
  35   35   35     Cs   55  --   3.59760589E+02  5.47802887E+01  1.95335714E+00  8.79900263E+00
  36   36   36     Cs   55  --   3.67910070E+02  5.85299675E+01  1.94628751E+00  8.78880045E+00
  37   37   37     Cs   55  --   3.68190343E+02  5.31583355E+01  1.94052924E+00  8.79737118E+00
  38   38   38     Au   79  --   2.00123555E+02  7.48533344E+01 -1.27716036E-01  1.88578340E+01
  39   39   39     Au   79  --   1.99822257E+02  7.65420520E+01 -1.37636366E-01  1.88498926E+01
  40   40   40     Au   79  --   1.98782860E+02  7.66447964E+01 -1.27960185E-01  1.88434354E+01
  41   41   41     Au   79  --   1.98264754E+02  7.70602580E+01 -1.40389801E-01  1.88527415E+01
  42   42   42     Tl   81  --   2.75365258E+02  7.68919813E+01  1.05051401E+00  1.46796526E+01
------------------------------------------------------------------------------------------------
  Sum                            8.36118027E+03  1.31787067E+03  6.07256467E-11  3.94000000E+02
```

critic2 took 46.7 s, reading the grids included, with 16 threads (AMD EPYC).

| Element | Valence | Mean N | Hirshfeld charge (e) | Bader charge (e) |
| --- | --- | --- | --- | --- |
| Cs | 9 | 8.797 | +0.203 | +0.878 |
| K | 9 | 8.795 | +0.205 | +0.877 |
| Tl | 15 | 14.680 | +0.320 | +0.756 |
| Zn | 12 | 11.675 | +0.325 | +1.137 |
| Au | 19 | 18.851 | +0.149 | +0.359 |
| Cl | 7 | 7.179 | -0.179 | -0.632 |

The nominal charges are oxidation states that were assumed with the composition, and not calculated, so they need not be this structure's. Against them the mean Bader charges are Cs +0.88 for +1 (88%), K +0.88 for +1 (88%), Tl +0.76 for +1 (76%), Zn +1.14 for +2 (57%), Au +0.36 for +1 (36%) and Cl -0.63 for -1 (63%).

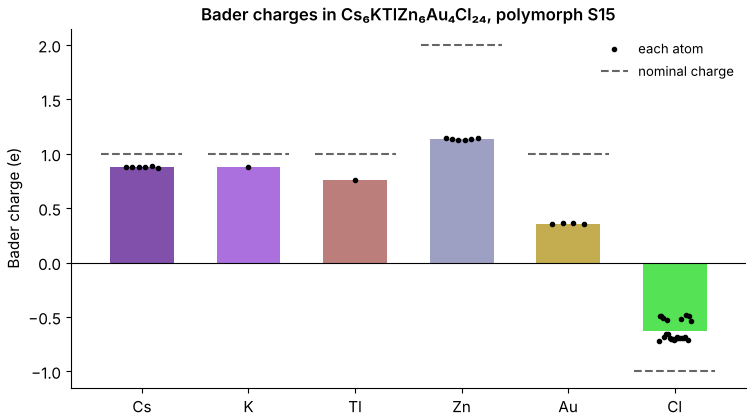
The Bader charge of each atom (dots) and each element's mean (bars), with the assumed nominal charges (dashed).

Neighbours are pairs with no third atom in the sphere that they span, and within 1.2 times either atom's nearest distance, with each distance scaled by the two covalent radii. A contact with under a fifth of the density of the densest one between the same elements is left out, as is one whose line dips twice. Along each pair's straight line the density of all electrons was interpolated, and its least value found. That lies close to the bond critical point of an unbent bond. It is low where closed shells touch, and higher where electrons are shared. Its place divides the distance into two radii.

| Pair | Distance (Å) | In the cell | Least density (e/Å³) | First radius (Å) | Second radius (Å) |
| --- | --- | --- | --- | --- | --- |
| Au1–Cl21 | 2.296 | 1 | 0.699 | 1.15 | 1.15 |
| Au2–Cl7 | 2.298 | 1 | 0.692 | 1.15 | 1.15 |
| Au4–Cl2 | 2.299 | 1 | 0.693 | 1.15 | 1.15 |
| Au2–Cl23 | 2.304 | 1 | 0.683 | 1.15 | 1.15 |
| Au3–Cl24 | 2.307 | 1 | 0.678 | 1.15 | 1.15 |
| Au3–Cl3 | 2.308 | 1 | 0.676 | 1.15 | 1.15 |
| Au1–Cl4 | 2.313 | 1 | 0.669 | 1.16 | 1.16 |
| Au4–Cl17 | 2.315 | 1 | 0.667 | 1.16 | 1.16 |
| Zn1–Cl6 | 2.189 | 1 | 0.597 | 0.99 | 1.20 |
| Zn6–Cl8 | 2.189 | 1 | 0.597 | 0.99 | 1.20 |
| Zn4–Cl9 | 2.226 | 1 | 0.548 | 1.00 | 1.22 |
| Zn3–Cl10 | 2.231 | 1 | 0.542 | 1.00 | 1.23 |
| Zn4–Cl19 | 2.236 | 1 | 0.538 | 1.01 | 1.23 |
| Zn4–Cl13 | 2.238 | 1 | 0.535 | 1.01 | 1.23 |
| Zn3–Cl14 | 2.240 | 1 | 0.533 | 1.01 | 1.23 |
| Zn5–Cl20 | 2.241 | 1 | 0.530 | 1.01 | 1.23 |
| Zn2–Cl5 | 2.246 | 1 | 0.524 | 1.01 | 1.24 |
| Zn3–Cl12 | 2.248 | 1 | 0.524 | 1.01 | 1.24 |
| Zn5–Cl22 | 2.265 | 1 | 0.504 | 1.02 | 1.25 |
| Zn2–Cl11 | 2.266 | 1 | 0.503 | 1.02 | 1.25 |
| Zn2–Cl1 | 2.269 | 1 | 0.500 | 1.02 | 1.25 |
| Zn5–Cl15 | 2.278 | 1 | 0.487 | 1.03 | 1.25 |
| Zn5–Cl18 | 2.279 | 1 | 0.489 | 1.03 | 1.25 |
| Zn2–Cl16 | 2.285 | 1 | 0.479 | 1.03 | 1.26 |
| Zn6–Cl3 | 2.285 | 1 | 0.485 | 1.03 | 1.26 |
| Zn1–Cl23 | 2.286 | 1 | 0.483 | 1.03 | 1.26 |
| Zn1–Cl2 | 2.309 | 1 | 0.463 | 1.04 | 1.27 |
| Zn6–Cl21 | 2.312 | 1 | 0.459 | 1.04 | 1.27 |
| Zn1–Cl4 | 2.319 | 1 | 0.450 | 1.04 | 1.28 |
| Zn6–Cl17 | 2.325 | 1 | 0.444 | 1.05 | 1.28 |
| Zn3–Cl7 | 2.347 | 1 | 0.420 | 1.06 | 1.29 |
| Zn4–Cl24 | 2.379 | 1 | 0.392 | 1.07 | 1.31 |
| Tl–Cl16 | 3.069 | 1 | 0.151 | 1.50 | 1.57 |
| Tl–Cl18 | 3.107 | 1 | 0.141 | 1.55 | 1.55 |
| Tl–Cl15 | 3.189 | 1 | 0.120 | 1.59 | 1.59 |
| Tl–Cl11 | 3.340 | 1 | 0.092 | 1.67 | 1.67 |
| Tl–Cl14 | 3.426 | 1 | 0.077 | 1.71 | 1.71 |
| Tl–Cl13 | 3.630 | 1 | 0.054 | 1.81 | 1.81 |
| Tl–Cl7 | 3.661 | 1 | 0.049 | 1.87 | 1.79 |
| Cs3–Cl15 | 3.368 | 1 | 0.086 | 1.75 | 1.62 |
| Cs4–Cl16 | 3.368 | 1 | 0.087 | 1.75 | 1.62 |
| Cs6–Cl5 | 3.397 | 1 | 0.089 | 1.73 | 1.66 |
| Cs1–Cl20 | 3.408 | 1 | 0.087 | 1.74 | 1.67 |
| Cs6–Cl6 | 3.414 | 1 | 0.083 | 1.74 | 1.67 |
| Cs1–Cl8 | 3.417 | 1 | 0.083 | 1.74 | 1.67 |
| Cs4–Cl8 | 3.450 | 1 | 0.079 | 1.76 | 1.69 |
| Cs3–Cl6 | 3.452 | 1 | 0.078 | 1.76 | 1.69 |
| Cs3–Cl10 | 3.458 | 1 | 0.072 | 1.80 | 1.66 |
| Cs4–Cl9 | 3.459 | 1 | 0.072 | 1.80 | 1.66 |
| Cs1–Cl13 | 3.472 | 1 | 0.071 | 1.77 | 1.70 |
| Cs1–Cl7 | 3.477 | 1 | 0.070 | 1.81 | 1.67 |
| Cs6–Cl12 | 3.491 | 1 | 0.069 | 1.78 | 1.71 |
| Cs2–Cl20 | 3.506 | 1 | 0.066 | 1.79 | 1.72 |
| Cs6–Cl24 | 3.513 | 1 | 0.066 | 1.83 | 1.69 |
| Cs5–Cl23 | 3.517 | 1 | 0.063 | 1.83 | 1.69 |
| Cs5–Cl5 | 3.524 | 1 | 0.064 | 1.80 | 1.73 |
| Cs6–Cl11 | 3.530 | 1 | 0.068 | 1.80 | 1.73 |
| Cs2–Cl3 | 3.531 | 1 | 0.062 | 1.80 | 1.73 |
| Cs2–Cl6 | 3.534 | 1 | 0.063 | 1.80 | 1.73 |
| Cs3–Cl13 | 3.539 | 1 | 0.067 | 1.80 | 1.73 |
| Cs1–Cl11 | 3.540 | 1 | 0.064 | 1.81 | 1.73 |
| Cs4–Cl10 | 3.543 | 1 | 0.067 | 1.81 | 1.74 |
| Cs6–Cl22 | 3.558 | 1 | 0.061 | 1.81 | 1.74 |
| Cs6–Cl20 | 3.566 | 1 | 0.063 | 1.82 | 1.75 |
| Cs2–Cl13 | 3.567 | 1 | 0.065 | 1.82 | 1.75 |
| Cs1–Cl22 | 3.568 | 1 | 0.063 | 1.82 | 1.75 |
| Cs5–Cl8 | 3.571 | 1 | 0.059 | 1.82 | 1.75 |
| Cs5–Cl18 | 3.582 | 1 | 0.058 | 1.83 | 1.76 |
| Cs2–Cl10 | 3.586 | 1 | 0.061 | 1.83 | 1.76 |
| Cs3–Cl11 | 3.586 | 1 | 0.061 | 1.83 | 1.76 |
| Cs4–Cl22 | 3.593 | 1 | 0.060 | 1.83 | 1.76 |
| Cs5–Cl9 | 3.604 | 1 | 0.058 | 1.84 | 1.77 |
| Cs1–Cl1 | 3.605 | 1 | 0.058 | 1.84 | 1.77 |
| Cs3–Cl9 | 3.607 | 1 | 0.059 | 1.84 | 1.77 |
| Cs5–Cl14 | 3.626 | 1 | 0.058 | 1.85 | 1.78 |
| Cs4–Cl12 | 3.627 | 1 | 0.057 | 1.85 | 1.78 |
| Cs6–Cl18 | 3.629 | 1 | 0.056 | 1.85 | 1.78 |
| Cs4–Cl18 | 3.630 | 1 | 0.056 | 1.85 | 1.78 |
| Cs2–Cl14 | 3.631 | 1 | 0.056 | 1.85 | 1.78 |
| Cs2–Cl1 | 3.636 | 1 | 0.052 | 1.85 | 1.78 |
| Cs1–Cl5 | 3.637 | 1 | 0.055 | 1.85 | 1.78 |
| Cs5–Cl19 | 3.638 | 1 | 0.055 | 1.86 | 1.78 |
| Cs3–Cl1 | 3.665 | 1 | 0.052 | 1.87 | 1.80 |
| Cs2–Cl19 | 3.674 | 1 | 0.053 | 1.87 | 1.80 |
| Cs5–Cl17 | 3.680 | 1 | 0.049 | 1.88 | 1.80 |
| Cs2–Cl4 | 3.711 | 1 | 0.046 | 1.89 | 1.82 |
| Cs5–Cl12 | 3.715 | 1 | 0.049 | 1.89 | 1.82 |
| Cs3–Cl19 | 3.719 | 1 | 0.044 | 1.90 | 1.82 |
| Cs4–Cl14 | 3.747 | 1 | 0.041 | 1.91 | 1.84 |
| Cs3–Cl17 | 3.818 | 1 | 0.036 | 1.95 | 1.87 |
| Cs4–Cl4 | 3.821 | 1 | 0.035 | 1.95 | 1.87 |
| Cs1–Cl21 | 3.984 | 1 | 0.025 | 2.03 | 1.95 |
| Cs6–Cl2 | 4.055 | 1 | 0.022 | 2.07 | 1.99 |
| K–Cl1 | 3.126 | 1 | 0.084 | 1.47 | 1.66 |
| K–Cl15 | 3.139 | 1 | 0.081 | 1.48 | 1.66 |
| K–Cl22 | 3.245 | 1 | 0.066 | 1.53 | 1.72 |
| K–Cl16 | 3.267 | 1 | 0.062 | 1.50 | 1.76 |
| K–Cl12 | 3.344 | 1 | 0.052 | 1.54 | 1.81 |
| K–Cl24 | 3.445 | 1 | 0.038 | 1.62 | 1.83 |
| K–Cl19 | 3.450 | 1 | 0.042 | 1.59 | 1.86 |
| Tl–Zn3 | 3.832 | 1 | 0.037 | 1.99 | 1.84 |
| Cs2–Zn4 | 3.866 | 1 | 0.034 | 2.01 | 1.86 |
| Cs5–Zn3 | 3.867 | 1 | 0.033 | 2.05 | 1.82 |
| Cs6–Zn2 | 3.921 | 1 | 0.037 | 2.00 | 1.92 |
| Cs1–Zn5 | 3.928 | 1 | 0.036 | 2.00 | 1.92 |
| Cs6–Au3 | 4.160 | 1 | 0.029 | 2.04 | 2.12 |
| Cs2–Au1 | 4.215 | 1 | 0.025 | 2.07 | 2.15 |
| Cs5–Au4 | 4.277 | 1 | 0.024 | 2.10 | 2.18 |
| K–Zn4 | 3.899 | 1 | 0.021 | 1.79 | 2.11 |

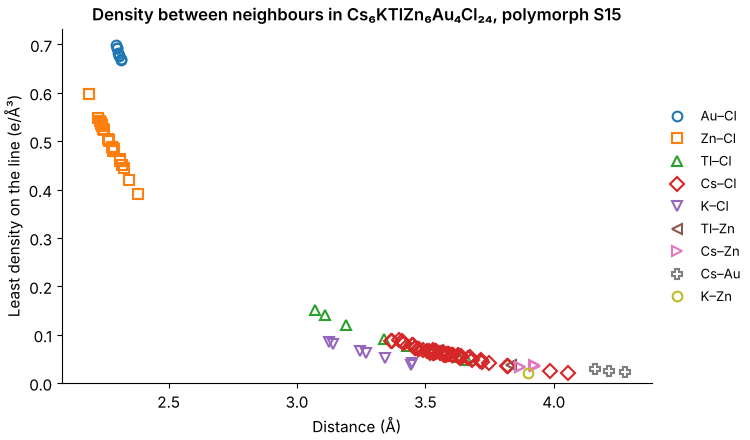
The least electron density on the straight line between each pair of neighbours, against their distance.

This is the density in e/Å³ along the densest contact of each pair of elements, against the share of the way from the first atom to the second.

| Share | Au–Cl, 2.30 Å | Zn–Cl, 2.19 Å | Tl–Cl, 3.07 Å | Cs–Cl, 3.40 Å | K–Cl, 3.13 Å | Tl–Zn, 3.83 Å | Cs–Zn, 3.92 Å | Cs–Au, 4.16 Å | K–Zn, 3.90 Å |
| --- | --- | --- | --- | --- | --- | --- | --- | --- | --- |
| 0.15 | 44.2 | 34.2 | 17.1 | 10.1 | 4.11 | 8.64 | 5.05 | 3.85 | 2.99 |
| 0.20 | 16.1 | 13.7 | 6.82 | 2.71 | 2.58 | 2.65 | 1.69 | 1.42 | 1.31 |
| 0.25 | 8 | 5.13 | 2.63 | 1.33 | 1.29 | 0.924 | 0.864 | 0.705 | 0.487 |
| 0.30 | 3.92 | 2.1 | 1.09 | 0.752 | 0.586 | 0.379 | 0.424 | 0.323 | 0.173 |
| 0.35 | 1.97 | 1.04 | 0.51 | 0.403 | 0.261 | 0.174 | 0.197 | 0.141 | 0.0643 |
| 0.40 | 1.12 | 0.678 | 0.27 | 0.212 | 0.129 | 0.0881 | 0.0923 | 0.0633 | 0.0296 |
| 0.45 | 0.781 | 0.597 | 0.173 | 0.12 | 0.0864 | 0.0514 | 0.0498 | 0.0349 | 0.0215 |
| 0.50 | 0.699 | 0.646 | 0.151 | 0.0894 | 0.0929 | 0.0385 | 0.0372 | 0.0296 | 0.0237 |
| 0.55 | 0.766 | 0.79 | 0.182 | 0.102 | 0.138 | 0.0393 | 0.0398 | 0.0386 | 0.0324 |
| 0.60 | 0.944 | 1.02 | 0.271 | 0.16 | 0.232 | 0.0521 | 0.0537 | 0.0645 | 0.0488 |
| 0.65 | 1.22 | 1.32 | 0.447 | 0.284 | 0.406 | 0.0819 | 0.0825 | 0.124 | 0.079 |
| 0.70 | 1.57 | 1.68 | 0.755 | 0.524 | 0.71 | 0.149 | 0.142 | 0.265 | 0.141 |
| 0.75 | 1.93 | 2.02 | 1.23 | 0.945 | 1.19 | 0.329 | 0.302 | 0.657 | 0.306 |
| 0.80 | 2.62 | 2.96 | 1.8 | 1.56 | 1.78 | 0.961 | 0.857 | 1.91 | 0.88 |
| 0.85 | 7.91 | 9.93 | 2.63 | 2.21 | 2.54 | 4.08 | 3.65 | 6.26 | 3.75 |

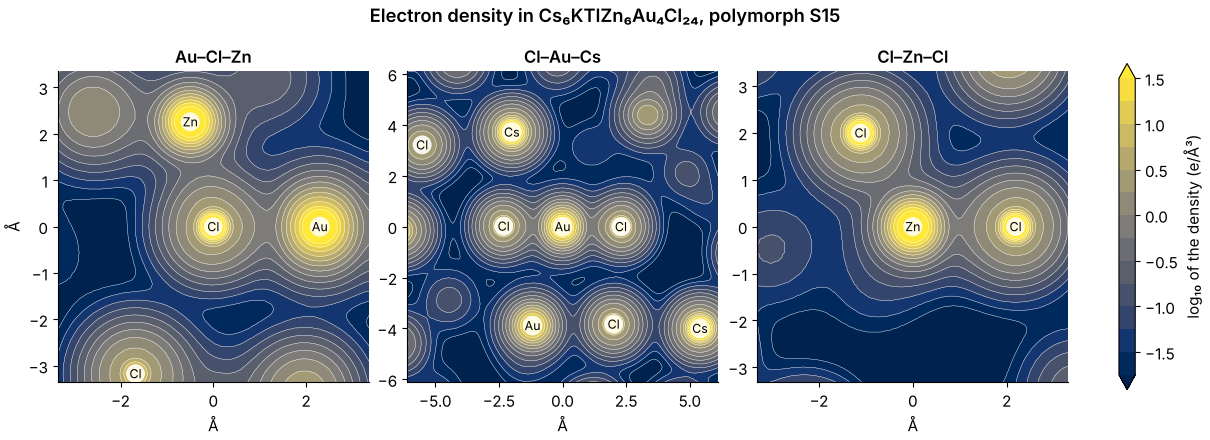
The density of all electrons in planes through Au–Cl–Zn, Cl–Au–Cs and Cl–Zn–Cl, with contours a quarter of a decade apart. Atoms within 0.35 Å of a plane are labelled.

The electron localisation function, ELF, is near 1 where electrons pair, 0.5 in a uniform gas, and near 0 between closed shells. It was found from the smooth valence orbitals on a grid of 60×72×80 points, so it is only qualitative near a nucleus, and means nothing inside the cores. These are its values along the same lines.

| Share | Au–Cl | Zn–Cl | Tl–Cl | Cs–Cl | K–Cl | Tl–Zn | Cs–Zn | Cs–Au | K–Zn |
| --- | --- | --- | --- | --- | --- | --- | --- | --- | --- |
| 0.25 | 0.58 | 0.07 | 0.23 | 0.90 | 0.86 | 0.40 | 0.90 | 0.89 | 0.78 |
| 0.30 | 0.48 | 0.14 | 0.35 | 0.88 | 0.77 | 0.41 | 0.84 | 0.81 | 0.51 |
| 0.35 | 0.34 | 0.19 | 0.35 | 0.80 | 0.45 | 0.35 | 0.65 | 0.57 | 0.12 |
| 0.40 | 0.23 | 0.21 | 0.22 | 0.52 | 0.10 | 0.22 | 0.23 | 0.15 | 0.01 |
| 0.45 | 0.20 | 0.29 | 0.12 | 0.14 | 0.03 | 0.07 | 0.04 | 0.02 | 0.01 |
| 0.50 | 0.32 | 0.50 | 0.11 | 0.05 | 0.07 | 0.03 | 0.02 | 0.02 | 0.02 |
| 0.55 | 0.56 | 0.72 | 0.26 | 0.11 | 0.38 | 0.03 | 0.03 | 0.04 | 0.04 |
| 0.60 | 0.76 | 0.82 | 0.59 | 0.42 | 0.71 | 0.06 | 0.06 | 0.12 | 0.07 |
| 0.65 | 0.84 | 0.84 | 0.80 | 0.74 | 0.83 | 0.10 | 0.10 | 0.20 | 0.10 |
| 0.70 | 0.84 | 0.82 | 0.87 | 0.84 | 0.88 | 0.12 | 0.12 | 0.28 | 0.12 |
| 0.75 | 0.80 | 0.76 | 0.88 | 0.88 | 0.89 | 0.17 | 0.16 | 0.37 | 0.16 |

| Pair | Mean ELF where the density is least |
| --- | --- |
| Au–Cl | 0.31 |
| Zn–Cl | 0.25 |
| Tl–Cl | 0.07 |
| Cs–Cl | 0.03 |
| K–Cl | 0.02 |
| Tl–Zn | 0.03 |
| Cs–Zn | 0.02 |
| Cs–Au | 0.01 |
| K–Zn | 0.01 |

Its maxima above 0.6 that lie over 0.45 Å from every nucleus mark bonding pairs, lone pairs, or the closed outer shell of an anion or a cation. One this close to a heavy atom can lie inside its core. In a void with almost no density the function is unreliable. Those over 0.5 Å beyond the nearest atom's covalent radius aren't listed. This is the highest beside each site.

| Nearest site | ELF | Fractional position | Distance (Å) | Next nearest | Its distance (Å) |
| --- | --- | --- | --- | --- | --- |
| Cl2 | 0.92 | 0.900 0.986 0.300 | 0.76 | Au4 | 2.61 |
| Cl21 | 0.92 | 0.983 0.056 0.812 | 0.81 | Au1 | 2.72 |
| Cl4 | 0.92 | 0.267 0.319 0.575 | 0.77 | Zn1 | 2.63 |
| Cl3 | 0.92 | 0.600 0.083 0.538 | 0.78 | Au3 | 2.64 |
| Cl7 | 0.91 | 0.700 0.347 0.900 | 0.76 | Zn3 | 2.63 |
| Cl17 | 0.91 | 0.783 0.764 0.612 | 0.78 | Au4 | 2.66 |
| Cl23 | 0.91 | 0.183 0.972 0.600 | 0.78 | Zn1 | 2.68 |
| Cl24 | 0.91 | 0.183 0.681 0.188 | 0.82 | Au3 | 2.66 |
| Cs6 | 0.91 | 0.250 0.000 0.100 | 0.87 | Cl5 | 2.96 |
| Cs1 | 0.91 | 0.650 0.042 0.000 | 0.88 | Cl8 | 2.94 |
| Cs3 | 0.91 | 0.350 0.389 0.362 | 0.91 | Cl6 | 2.94 |
| Cs4 | 0.91 | 0.533 0.639 0.725 | 0.87 | Cl8 | 3.03 |
| Cs2 | 0.91 | 0.767 0.264 0.475 | 0.91 | Cl3 | 2.84 |
| Cs5 | 0.91 | 0.167 0.722 0.712 | 0.89 | Cl18 | 2.99 |
| Cl8 | 0.90 | 0.433 0.875 0.725 | 0.79 | Zn6 | 2.58 |
| Cl6 | 0.90 | 0.333 0.097 0.288 | 0.79 | Zn1 | 2.56 |
| Cl22 | 0.90 | 0.700 0.792 0.962 | 0.80 | Zn5 | 2.62 |
| Cl11 | 0.90 | 0.200 0.264 0.138 | 0.76 | Zn2 | 2.60 |
| Cl13 | 0.90 | 0.100 0.389 0.238 | 0.78 | Zn4 | 2.59 |
| Cl5 | 0.90 | 0.400 0.042 0.912 | 0.79 | Zn2 | 2.64 |
| Cl15 | 0.90 | 0.483 0.667 0.250 | 0.80 | Zn5 | 2.73 |
| Cl20 | 0.90 | 0.500 0.000 0.175 | 0.80 | Zn5 | 2.57 |
| Cl19 | 0.90 | 0.900 0.653 0.450 | 0.82 | Zn4 | 2.62 |
| Cl9 | 0.90 | 0.333 0.694 0.538 | 0.76 | Zn4 | 2.64 |
| Cl12 | 0.90 | 0.800 0.639 0.875 | 0.78 | Zn3 | 2.53 |
| Cl16 | 0.90 | 0.383 0.361 0.850 | 0.78 | Zn2 | 2.64 |
| Cl10 | 0.90 | 0.633 0.375 0.550 | 0.80 | Zn3 | 2.57 |
| Cl14 | 0.90 | 0.000 0.389 0.662 | 0.75 | Zn3 | 2.59 |
| Cl18 | 0.90 | 0.250 0.750 0.962 | 0.78 | Zn5 | 2.66 |
| Cl1 | 0.90 | 0.667 0.375 0.150 | 0.78 | K | 2.47 |
| K | 0.88 | 0.700 0.556 0.138 | 0.68 | Cl1 | 2.70 |
| Au1 | 0.64 | 0.033 0.167 0.612 | 0.51 | Cl4 | 2.02 |
| Au3 | 0.64 | 0.333 0.861 0.362 | 0.50 | Cl24 | 1.99 |
| Au4 | 0.64 | 0.817 0.875 0.412 | 0.49 | Cl2 | 1.97 |
| Au2 | 0.64 | 0.533 0.153 0.738 | 0.49 | Cl7 | 2.02 |

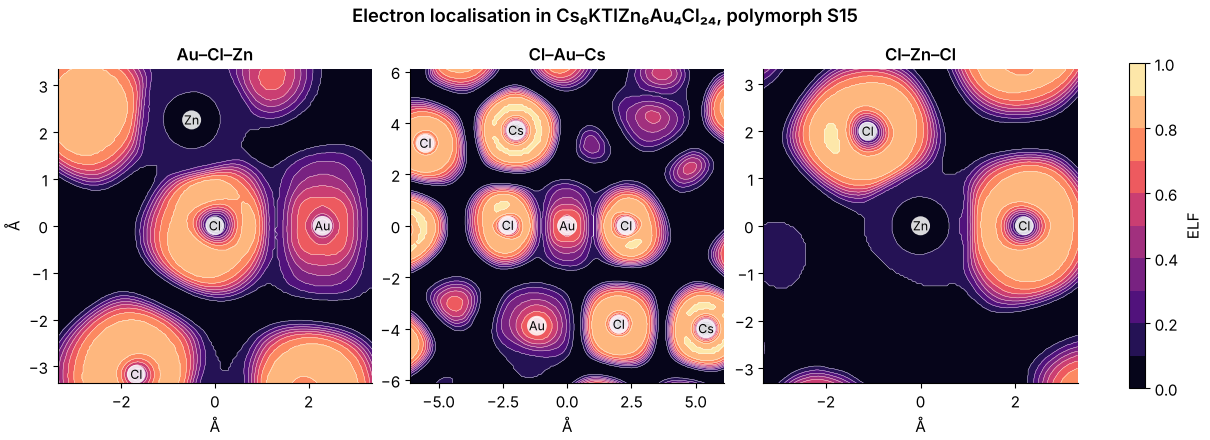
The electron localisation function of the valence electrons in planes through Au–Cl–Zn, Cl–Au–Cs and Cl–Zn–Cl. Atoms within 0.35 Å of a plane are labelled, and values inside their cores mean nothing. Any specks or ragged edges where the density is low are numerical noise.

VASP averages an electron's electrostatic energy in the smooth density over a small sphere round each nucleus. Between atoms of one element, a lower energy tends to bind the core electrons more tightly. It isn't a core level, which also feels exchange and correlation, and the true shape of the atom's own shells inside its sphere. So calculated core levels can split by more or less. These are VASP's values in eV, with the atoms in order of atomic number.

```
 average (electrostatic) potential at core
       1-151.0065       2-152.4641       3-152.5918       4-152.6578       5-151.0655
       6-151.4226       7-152.4989       8-151.4008       9-151.2529      10-151.2684
      11-151.0743      12-151.3216      13-151.2498      14-151.3823      15-151.3346
      16-151.3532      17-152.6412      18-151.1344      19-151.3433      20-151.0941
      21-152.4458      22-151.1084      23-152.5928      24-152.5516      25 -84.0764
      26 -72.0508      27 -71.3048      28 -71.6937      29 -71.6753      30 -71.3520
      31 -72.0419      32 -75.5447      33 -75.8185      34 -75.6556      35 -75.6862
      36 -75.8635      37 -75.5818      38 -96.8440      39 -96.6942      40 -96.7170
      41 -96.8309      42 -56.5130
```

| Site | Energy at the core (eV) | Below the element's mean (eV) | Madelung potential of the Bader charges (V) | Of the nominal charges (V) |
| --- | --- | --- | --- | --- |
| Cs1 | -75.545 | -0.15 | -6.41 | -8.31 |
| Cs2 | -75.819 | +0.13 | -5.99 | -7.42 |
| Cs3 | -75.656 | -0.04 | -6.37 | -8.17 |
| Cs4 | -75.686 | -0.01 | -6.35 | -8.20 |
| Cs5 | -75.864 | +0.17 | -6.01 | -7.48 |
| Cs6 | -75.582 | -0.11 | -6.33 | -8.21 |
| K | -84.076 | 0.00 | -6.28 | -7.84 |
| Tl | -56.513 | 0.00 | -5.66 | -7.70 |
| Zn1 | -72.051 | +0.36 | -9.42 | -15.91 |
| Zn2 | -71.305 | -0.38 | -10.99 | -17.76 |
| Zn3 | -71.694 | +0.01 | -10.00 | -16.75 |
| Zn4 | -71.675 | -0.01 | -10.02 | -16.79 |
| Zn5 | -71.352 | -0.33 | -10.96 | -17.77 |
| Zn6 | -72.042 | +0.36 | -9.48 | -16.02 |
| Au1 | -96.844 | +0.07 | -3.24 | -7.24 |
| Au2 | -96.694 | -0.08 | -3.58 | -7.54 |
| Au3 | -96.717 | -0.05 | -3.63 | -7.55 |
| Au4 | -96.831 | +0.06 | -3.27 | -7.31 |
| Cl1 | -151.006 | -0.67 | +5.86 | +8.17 |
| Cl2 | -152.464 | +0.79 | +4.70 | +10.02 |
| Cl3 | -152.592 | +0.91 | +5.23 | +11.60 |
| Cl4 | -152.658 | +0.98 | +5.07 | +10.11 |
| Cl5 | -151.065 | -0.61 | +5.49 | +8.60 |
| Cl6 | -151.423 | -0.25 | +5.80 | +8.88 |
| Cl7 | -152.499 | +0.82 | +5.22 | +10.34 |
| Cl8 | -151.401 | -0.28 | +5.69 | +8.72 |
| Cl9 | -151.253 | -0.42 | +6.13 | +9.20 |
| Cl10 | -151.268 | -0.41 | +6.22 | +9.15 |
| Cl11 | -151.074 | -0.60 | +5.61 | +7.87 |
| Cl12 | -151.322 | -0.36 | +6.17 | +8.46 |
| Cl13 | -151.250 | -0.43 | +5.98 | +8.40 |
| Cl14 | -151.382 | -0.30 | +5.97 | +9.22 |
| Cl15 | -151.335 | -0.34 | +6.07 | +9.50 |
| Cl16 | -151.353 | -0.32 | +5.99 | +9.40 |
| Cl17 | -152.641 | +0.96 | +5.05 | +9.98 |
| Cl18 | -151.134 | -0.54 | +5.60 | +8.09 |
| Cl19 | -151.343 | -0.33 | +6.06 | +9.14 |
| Cl20 | -151.094 | -0.58 | +5.52 | +8.60 |
| Cl21 | -152.446 | +0.77 | +4.64 | +10.02 |
| Cl22 | -151.108 | -0.57 | +5.81 | +7.87 |
| Cl23 | -152.593 | +0.92 | +5.25 | +11.65 |
| Cl24 | -152.552 | +0.87 | +5.32 | +10.24 |

The Madelung potentials are Ewald sums over point charges at the other nuclei. A higher one binds electrons more tightly, but it leaves out the atom's own charge and the shapes of its neighbours, so it need not follow small shifts. Their energy, E = ½ Σ qV, is -2.41 eV per atom with the Bader charges and -6.17 with the nominal ones.

## Thermal expansion and heat capacity of polymorph S15

The phonons here are calculated in the learned interatomic potential that was used for the structure search.

A harmonic crystal doesn't expand. A real one does because its frequencies change with strain, so that straining it can lower the phonons' free energy at the cost of some elastic energy. Two routes are taken. The first expands to first order about the static structure, which gives every direction. The second finds the least of the free energy over several volumes, which also gives the bulk modulus against temperature, but it keeps the static shape of the cell at each volume. Neither includes the change of frequency that the phonons' own amplitudes bring.

### Polymorph S15

The structure (P1, 42 atoms) was taken from DFT and relaxed again in the learned potential, since phonons need a structure at rest in the forces that are used. Its volume went from 29.500 to 29.501 Å³ per atom, a change of 0.0%, and the furthest that an atom moved within the cell was 0.094 Å. The conventional cell is then a = 9.509, b = 12.068 and c = 12.663 Å, with α = 100.6°, β = 103.3° and γ = 113.0°.

The force constants come from moving each of the 42 atoms of the primitive cell by ±0.02 Å along three axes, in a supercell of 210 atoms whose shortest repeat is 18.1 Å. On a mesh of 8×8×6 wave vectors, which avoids Γ, the frequencies reach 10.55 THz and average 3.97 THz. The lowest is 0.06 THz, so none is imaginary.

The mesh's modes are spread as follows, per atom of the crystal. Each mode is divided among the elements by their shares of its kinetic energy.

| Frequency (THz) | All | Cl | K | Zn | Cs | Au | Tl |
| --- | --- | --- | --- | --- | --- | --- | --- |
| 0.00 to 0.35 | 0.0143 | 0.0041 | 0.0002 | 0.0015 | 0.0028 | 0.0049 | 0.0008 |
| 0.35 to 0.70 | 0.1358 | 0.0386 | 0.0013 | 0.0106 | 0.0177 | 0.0534 | 0.0142 |
| 0.70 to 1.06 | 0.2013 | 0.0504 | 0.0023 | 0.0152 | 0.0411 | 0.0636 | 0.0286 |
| 1.06 to 1.41 | 0.2836 | 0.0592 | 0.0059 | 0.0196 | 0.1221 | 0.0612 | 0.0154 |
| 1.41 to 1.76 | 0.2295 | 0.0609 | 0.0062 | 0.0187 | 0.1098 | 0.0305 | 0.0034 |
| 1.76 to 2.11 | 0.2086 | 0.0996 | 0.0061 | 0.0285 | 0.0569 | 0.0143 | 0.0031 |
| 2.11 to 2.46 | 0.2091 | 0.1159 | 0.0085 | 0.0380 | 0.0338 | 0.0108 | 0.0021 |
| 2.46 to 2.81 | 0.2186 | 0.1260 | 0.0087 | 0.0489 | 0.0220 | 0.0118 | 0.0013 |
| 2.81 to 3.17 | 0.1467 | 0.1012 | 0.0081 | 0.0237 | 0.0081 | 0.0049 | 0.0006 |
| 3.17 to 3.52 | 0.1590 | 0.1217 | 0.0084 | 0.0191 | 0.0051 | 0.0042 | 0.0005 |
| 3.52 to 3.87 | 0.1572 | 0.1224 | 0.0038 | 0.0267 | 0.0028 | 0.0012 | 0.0004 |
| 3.87 to 4.22 | 0.1782 | 0.1462 | 0.0046 | 0.0220 | 0.0043 | 0.0007 | 0.0004 |
| 4.22 to 4.57 | 0.0765 | 0.0609 | 0.0054 | 0.0083 | 0.0014 | 0.0001 | 0.0004 |
| 4.57 to 4.93 | 0.0197 | 0.0156 | 0.0017 | 0.0019 | 0.0004 | 0.0000 | 0.0002 |
| 6.69 to 7.04 | 0.0238 | 0.0180 | 0.0000 | 0.0055 | 0.0000 | 0.0002 | 0.0000 |
| 7.04 to 7.39 | 0.0238 | 0.0180 | 0.0000 | 0.0055 | 0.0000 | 0.0003 | 0.0000 |
| 7.39 to 7.74 | 0.0366 | 0.0274 | 0.0000 | 0.0090 | 0.0000 | 0.0002 | 0.0000 |
| 7.74 to 8.09 | 0.1063 | 0.0851 | 0.0000 | 0.0201 | 0.0000 | 0.0010 | 0.0000 |
| 8.09 to 8.44 | 0.0476 | 0.0353 | 0.0000 | 0.0122 | 0.0001 | 0.0000 | 0.0000 |
| 8.44 to 8.80 | 0.0784 | 0.0626 | 0.0000 | 0.0155 | 0.0000 | 0.0001 | 0.0000 |
| 8.80 to 9.15 | 0.1080 | 0.0940 | 0.0000 | 0.0129 | 0.0000 | 0.0010 | 0.0000 |
| 9.15 to 9.50 | 0.0993 | 0.0824 | 0.0000 | 0.0162 | 0.0000 | 0.0007 | 0.0000 |
| 9.50 to 9.85 | 0.1096 | 0.0757 | 0.0000 | 0.0291 | 0.0000 | 0.0048 | 0.0000 |
| 9.85 to 10.20 | 0.0809 | 0.0612 | 0.0000 | 0.0046 | 0.0000 | 0.0150 | 0.0000 |
| 10.20 to 10.56 | 0.0476 | 0.0318 | 0.0000 | 0.0151 | 0.0000 | 0.0007 | 0.0000 |

#### Heat capacity and entropy

With x = hν/kT, a mode adds k·x²eˣ/(eˣ − 1)² to the heat capacity, k[x/(eˣ − 1) − ln(1 − e⁻ˣ)] to the entropy, and hν/2 + kT ln(1 − e⁻ˣ) to the free energy. These are averaged over the mesh, and given per atom. The mean square frequency is 25.28 THz², which corresponds to a Debye temperature of (h/k)·√(5⟨ν²⟩/3) = 312 K.

| T (K) | Free energy (meV) | Energy (meV) | Entropy (k) | Cv (k) | Cv (J/(g K)) |
| --- | --- | --- | --- | --- | --- |
| 0 | 24.63 | 24.63 | 0.0000 | 0.0000 | 0.0000 |
| 30 | 24.03 | 25.69 | 0.6422 | 0.9755 | 0.1109 |
| 40 | 23.33 | 26.67 | 0.9666 | 1.2817 | 0.1457 |
| 50 | 22.36 | 27.88 | 1.2791 | 1.5178 | 0.1725 |
| 75 | 18.84 | 31.62 | 1.9776 | 1.9229 | 0.2186 |
| 100 | 13.92 | 36.07 | 2.5701 | 2.1934 | 0.2494 |
| 125 | 7.82 | 41.01 | 3.0815 | 2.3859 | 0.2712 |
| 150 | 0.69 | 46.31 | 3.5294 | 2.5239 | 0.2869 |
| 200 | −16.20 | 57.59 | 4.2817 | 2.6970 | 0.3066 |
| 250 | −36.01 | 69.44 | 4.8949 | 2.7935 | 0.3176 |
| 300 | −58.24 | 81.61 | 5.4097 | 2.8513 | 0.3241 |
| 350 | −82.52 | 93.98 | 5.8522 | 2.8883 | 0.3283 |
| 400 | −108.59 | 106.48 | 6.2396 | 2.9131 | 0.3312 |
| 450 | −136.23 | 119.08 | 6.5838 | 2.9306 | 0.3332 |
| 500 | −165.28 | 131.73 | 6.8933 | 2.9433 | 0.3346 |
| 600 | −227.06 | 157.17 | 7.4315 | 2.9602 | 0.3365 |
| 700 | −293.12 | 182.73 | 7.8887 | 2.9705 | 0.3377 |
| 800 | −362.85 | 208.36 | 8.2858 | 2.9773 | 0.3385 |
| 900 | −435.79 | 234.04 | 8.6368 | 2.9820 | 0.3390 |
| 1000 | −511.60 | 259.75 | 8.9511 | 2.9853 | 0.3394 |

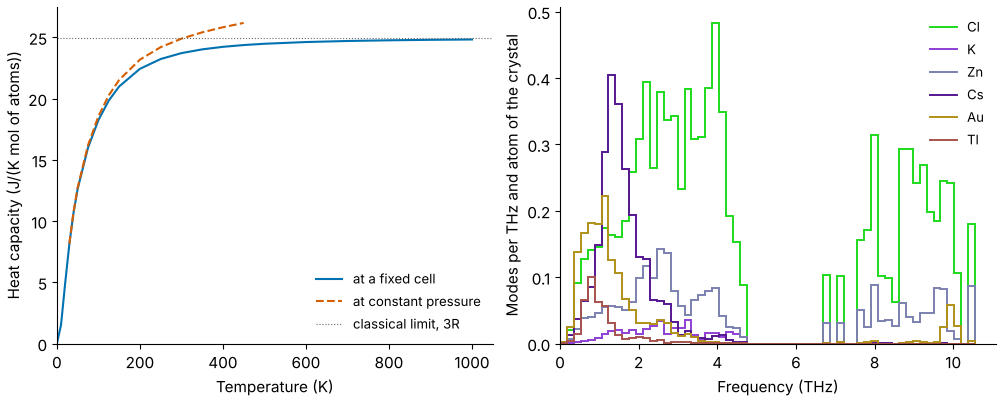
The lattice's heat capacity in S15 (left), and the density of the phonons from which it comes, divided among the elements by their shares of each mode's kinetic energy (right). The curve at constant pressure ends before the strain from warming passes 1.7% in the mean or 3% in one direction.

#### Stiffness

The cell was strained by ±0.6% in each of the six Voigt directions, with shears as engineering strains, and its atoms were relaxed each time. x, y and z are the Cartesian axes in which the conventional cell's unit vectors are a = (1.000, 0.000, 0.000), b = (−0.391, 0.920, 0.000), c = (−0.230, −0.298, 0.926). Stresses are in GPa, and positive in tension.

| Strain | xx | yy | zz | yz | xz | xy | Energy (meV/atom) | Largest shift (Å) |
| --- | --- | --- | --- | --- | --- | --- | --- | --- |
| +xx | 0.133 | 0.046 | 0.056 | 0.007 | −0.001 | −0.007 | 0.077 | 0.023 |
| −xx | −0.144 | −0.050 | −0.060 | −0.008 | 0.001 | 0.006 | 0.078 | 0.025 |
| +yy | 0.047 | 0.135 | 0.068 | −0.017 | 0.000 | −0.003 | 0.074 | 0.036 |
| −yy | −0.049 | −0.142 | −0.073 | 0.019 | 0.000 | 0.003 | 0.078 | 0.035 |
| +zz | 0.057 | 0.068 | 0.140 | 0.013 | 0.009 | 0.002 | 0.080 | 0.019 |
| −zz | −0.060 | −0.074 | −0.151 | −0.014 | −0.011 | −0.002 | 0.083 | 0.020 |
| +yz | 0.007 | −0.019 | 0.013 | 0.047 | −0.003 | −0.007 | 0.028 | 0.010 |
| −yz | −0.008 | 0.016 | −0.015 | −0.047 | 0.002 | 0.007 | 0.028 | 0.008 |
| +xz | −0.002 | −0.001 | 0.008 | −0.003 | 0.040 | 0.009 | 0.024 | 0.014 |
| −xz | 0.000 | −0.001 | −0.011 | 0.002 | −0.040 | −0.009 | 0.022 | 0.016 |
| +xy | −0.006 | −0.003 | 0.002 | −0.007 | 0.009 | 0.028 | 0.018 | 0.012 |
| −xy | 0.006 | 0.003 | −0.002 | 0.007 | −0.008 | −0.028 | 0.015 | 0.012 |

Each column of the stiffness is the difference between two such stresses over 0.012. So C₁₁ = (0.133 − (−0.144))/0.012 = 23.1 GPa. Making the matrix symmetric and giving it the relaxed structure's symmetry changes no entry by more than 0.1 GPa.

| C (GPa) | xx | yy | zz | yz | xz | xy |
| --- | --- | --- | --- | --- | --- | --- |
| xx | 23.1 | 8.0 | 9.7 | 1.2 | −0.2 | −1.0 |
| yy | 8.0 | 23.1 | 11.8 | −2.9 | 0.0 | −0.5 |
| zz | 9.7 | 11.8 | 24.3 | 2.3 | 1.7 | 0.3 |
| yz | 1.2 | −2.9 | 2.3 | 7.8 | −0.4 | −1.2 |
| xz | −0.2 | 0.0 | 1.7 | −0.4 | 6.7 | 1.4 |
| xy | −1.0 | −0.5 | 0.3 | −1.2 | 1.4 | 4.7 |

Its least eigenvalue is 3.5 GPa, so it resists every strain. Its inverse is the compliance S, and one over the sum of S's upper left nine entries is the static bulk modulus under even pressure, 14.2 GPa.

#### Grüneisen parameters

The force constants were calculated again in each of the twelve strained cells. A mode with eigenvector e and angular frequency ω then has γᵢ = −⟨e|∂D/∂εᵢ|e⟩/(2ω²) = −∂ln ω/∂εᵢ, where D is the dynamical matrix, and its volume parameter is the mean of γ along x, y and z. The optical modes at Γ are these. Modes within 0.005 THz share their mean. No separate long-range electric term is added to the phonons, so the splitting of longitudinal from transverse optical modes is missing at Γ and rough near it.

| Mode | THz | Mostly | γ xx | γ yy | γ zz | γ volume |
| --- | --- | --- | --- | --- | --- | --- |
| 4 | 0.37 | Au 49% | 1.15 | −8.45 | 4.80 | −0.83 |
| 5 | 0.64 | Au 38% | 3.43 | 0.79 | 1.61 | 1.94 |
| 6 | 0.68 | Au 36% | 1.13 | −0.15 | 1.15 | 0.71 |
| 7 | 0.69 | Au 42% | 1.87 | −0.22 | 3.44 | 1.69 |
| 8 | 0.73 | Tl 54% | 5.81 | 4.48 | 7.85 | 6.05 |
| 9 | 0.77 | Cl 28% | 3.08 | 2.64 | 4.24 | 3.32 |
| 10 | 0.84 | Au 40% | 2.56 | 0.87 | 2.71 | 2.05 |
| 11 | 0.85 | Au 44% | 2.61 | 0.92 | 2.11 | 1.88 |
| 12 | 0.88 | Au 30% | 3.71 | 3.09 | 5.65 | 4.15 |
| 13 | 0.92 | Au 47% | 2.92 | 1.83 | 2.44 | 2.40 |
| 14 | 0.99 | Au 36% | 2.43 | 1.44 | 1.70 | 1.85 |
| 15 | 1.06 | Au 30% | 1.60 | 1.29 | 1.59 | 1.49 |
| 16 | 1.08 | Au 40% | 0.95 | 1.27 | 0.54 | 0.92 |
| 17 | 1.12 | Au 36% | 2.01 | 0.78 | 1.15 | 1.31 |
| 18 | 1.15 | Cs 57% | 3.41 | 0.42 | 0.34 | 1.39 |
| 19 | 1.17 | Cs 29% | 2.69 | 0.91 | 2.20 | 1.93 |
| 20 | 1.18 | Au 40% | 2.11 | 0.76 | 0.91 | 1.26 |
| 21 | 1.22 | Cs 43% | 2.76 | 0.67 | 1.62 | 1.68 |
| 22 | 1.22 | Cs 46% | 2.80 | 1.17 | 1.82 | 1.93 |
| 23 | 1.29 | Cs 61% | 2.24 | 1.53 | 2.55 | 2.11 |
| 24 | 1.31 | Cs 30% | 2.67 | 1.84 | 3.19 | 2.57 |
| 25 | 1.34 | Cs 57% | 2.13 | 1.86 | 2.31 | 2.10 |
| 26 | 1.39 | Cs 53% | 1.28 | 1.15 | 2.40 | 1.61 |
| 27 | 1.43 | Cs 40% | 1.97 | 1.00 | 1.70 | 1.56 |
| 28 | 1.45 | Cs 49% | 1.26 | 1.08 | 1.34 | 1.23 |
| 29 | 1.47 | Cs 68% | 0.75 | 1.07 | 1.38 | 1.07 |
| 30 | 1.48 | Cs 49% | 2.01 | 0.36 | 1.86 | 1.41 |
| 31 | 1.53 | Cs 49% | 1.55 | 0.60 | 1.57 | 1.24 |
| 32 | 1.55 | Cs 33% | 1.34 | 3.22 | 2.16 | 2.24 |
| 33 | 1.65 | Cs 59% | 0.91 | 2.00 | 1.34 | 1.42 |
| 34 | 1.66 | Cs 51% | 1.12 | 2.10 | 1.38 | 1.53 |
| 35 | 1.72 | Cl 42% | 1.79 | 1.53 | 1.94 | 1.76 |
| 36 | 1.75 | Cs 43% | 1.72 | 1.85 | 1.37 | 1.65 |
| 37 | 1.76 | Cs 41% | 2.00 | 1.42 | 2.75 | 2.06 |
| 38 | 1.80 | Cl 47% | 2.21 | 2.52 | 3.99 | 2.90 |
| 39 | 1.82 | Cs 42% | 1.19 | 2.26 | 1.80 | 1.75 |
| 40 | 1.88 | Cl 47% | 1.23 | 1.93 | 2.46 | 1.87 |
| 41 | 1.92 | Cl 43% | 0.85 | 1.95 | 1.55 | 1.45 |
| 42 | 1.94 | Cl 49% | 1.73 | 1.36 | 1.04 | 1.38 |
| 43 | 1.99 | Cl 51% | 1.74 | 2.05 | 3.50 | 2.43 |
| 44 | 2.03 | Cl 44% | 2.31 | 1.58 | 2.21 | 2.04 |
| 45 | 2.09 | Cl 58% | 3.14 | 1.09 | 1.90 | 2.04 |
| 46 | 2.11 | Cl 53% | 2.47 | 1.70 | 1.83 | 2.00 |
| 47 | 2.16 | Cl 47% | 1.80 | 1.71 | 1.63 | 1.72 |
| 48 | 2.19 | Cl 54% | 2.21 | 2.46 | 2.23 | 2.30 |
| 49 | 2.22 | Cl 65% | 1.90 | 0.64 | 1.07 | 1.20 |
| 50 | 2.27 | Cl 63% | 3.01 | 1.42 | 1.76 | 2.06 |
| 51 | 2.32 | Cl 52% | 2.23 | 1.09 | 1.29 | 1.54 |
| 52 | 2.38 | Cl 67% | 2.43 | 2.00 | 1.54 | 1.99 |
| 53 | 2.41 | Cl 53% | 0.77 | 2.69 | 0.90 | 1.45 |
| 54 | 2.46 | Cl 58% | 1.60 | 2.10 | 1.71 | 1.80 |
| 55 | 2.50 | Cl 56% | 1.76 | 1.54 | 2.26 | 1.85 |
| 56 | 2.55 | Cl 65% | 1.72 | 1.18 | 0.98 | 1.29 |
| 57 | 2.57 | Cl 48% | 1.12 | 1.22 | 1.92 | 1.42 |
| 58 | 2.61 | Cl 56% | 0.67 | 1.26 | 1.65 | 1.19 |
| 59 | 2.64 | Cl 59% | 0.91 | 1.61 | 0.68 | 1.07 |
| 60 | 2.69 | Cl 54% | 1.03 | 1.06 | 1.26 | 1.12 |
| 61 | 2.72 | Cl 56% | 1.03 | 1.65 | 1.50 | 1.39 |
| 62 | 2.74 | Cl 52% | 1.17 | 1.76 | 1.92 | 1.62 |
| 63 | 2.82 | Cl 70% | 1.76 | 1.61 | 2.33 | 1.90 |
| 64 | 2.86 | Cl 57% | 1.53 | 1.69 | 2.02 | 1.75 |
| 65 | 2.89 | Cl 64% | 1.08 | 0.64 | 0.49 | 0.74 |
| 66 | 2.97 | Cl 79% | 1.77 | 1.68 | 2.13 | 1.86 |
| 67 | 2.98 | Cl 73% | 1.49 | 1.24 | 1.06 | 1.26 |
| 68 | 3.06 | Cl 63% | 0.90 | 1.14 | 0.74 | 0.93 |
| 69 | 3.06 | Cl 71% | 0.90 | 1.14 | 0.74 | 0.93 |
| 70 | 3.18 | Cl 83% | 0.79 | 1.07 | 0.49 | 0.78 |
| 71 | 3.19 | Cl 77% | 1.14 | 1.41 | 0.92 | 1.16 |
| 72 | 3.26 | Cl 87% | 0.93 | 1.12 | 0.87 | 0.97 |
| 73 | 3.33 | Cl 65% | 1.16 | 1.66 | 1.44 | 1.42 |
| 74 | 3.39 | Cl 75% | 0.48 | 0.97 | 0.80 | 0.75 |
| 75 | 3.44 | Cl 76% | 0.73 | 0.98 | 0.64 | 0.78 |
| 76 | 3.46 | Cl 70% | 0.49 | 0.74 | 0.64 | 0.62 |
| 77 | 3.52 | Cl 79% | 0.93 | 0.77 | 0.95 | 0.88 |
| 78 | 3.61 | Cl 78% | 0.88 | 0.56 | 0.59 | 0.67 |
| 79 | 3.66 | Cl 83% | 0.86 | 0.75 | 0.91 | 0.84 |
| 80 | 3.70 | Cl 80% | 0.85 | 0.68 | 0.78 | 0.77 |
| 81 | 3.75 | Cl 76% | 0.92 | 0.39 | 0.56 | 0.62 |
| 82 | 3.78 | Cl 80% | 0.64 | 0.55 | 0.94 | 0.71 |
| 83 | 3.87 | Cl 77% | 0.95 | 0.60 | 1.06 | 0.87 |
| 84 | 3.90 | Cl 75% | 0.78 | 0.85 | 1.31 | 0.98 |
| 85 | 3.95 | Cl 73% | 0.64 | 0.63 | 0.69 | 0.65 |
| 86 | 3.97 | Cl 80% | 1.14 | 0.84 | 1.49 | 1.16 |
| 87 | 4.06 | Cl 87% | 1.13 | 0.87 | 1.07 | 1.02 |
| 88 | 4.07 | Cl 86% | 0.82 | 0.86 | 1.06 | 0.91 |
| 89 | 4.14 | Cl 84% | 0.90 | 0.79 | 1.45 | 1.05 |
| 90 | 4.16 | Cl 83% | 0.81 | 0.80 | 1.20 | 0.94 |
| 91 | 4.23 | Cl 75% | 0.64 | 1.30 | 0.81 | 0.92 |
| 92 | 4.27 | Cl 82% | 0.47 | 1.26 | 1.28 | 1.01 |
| 93 | 4.43 | Cl 80% | 0.54 | 0.90 | 0.45 | 0.63 |
| 94 | 4.56 | Cl 82% | 0.27 | 1.12 | 0.61 | 0.67 |
| 95 | 6.71 | Cl 76% | 0.94 | 2.27 | 1.20 | 1.47 |
| 96 | 7.15 | Cl 76% | 0.59 | 1.94 | 0.83 | 1.12 |
| 97 | 7.62 | Cl 72% | 0.78 | 0.48 | 0.44 | 0.57 |
| 98 | 7.71 | Cl 79% | 0.52 | 0.50 | 0.43 | 0.49 |
| 99 | 7.82 | Cl 89% | 0.47 | 0.54 | 0.55 | 0.52 |
| 100 | 7.97 | Cl 75% | 0.43 | 0.70 | 0.56 | 0.56 |
| 101 | 7.99 | Cl 80% | 0.44 | 0.70 | 0.57 | 0.57 |
| 102 | 8.05 | Cl 78% | 0.13 | 0.76 | 0.77 | 0.55 |
| 103 | 8.22 | Cl 75% | 0.45 | 1.45 | 0.46 | 0.79 |
| 104 | 8.34 | Cl 73% | 0.33 | 1.34 | 0.48 | 0.72 |
| 105 | 8.62 | Cl 68% | 0.52 | 0.20 | 0.59 | 0.44 |
| 106 | 8.70 | Cl 76% | 0.63 | −0.06 | 0.33 | 0.30 |
| 107 | 8.71 | Cl 92% | 0.56 | 0.31 | 0.55 | 0.47 |
| 108 | 8.79 | Cl 83% | 0.51 | 0.46 | 0.74 | 0.57 |
| 109 | 8.93 | Cl 90% | 0.31 | −0.10 | 0.19 | 0.13 |
| 110 | 8.96 | Cl 87% | 0.41 | 0.00 | 0.29 | 0.24 |
| 111 | 9.06 | Cl 92% | 0.01 | −0.21 | 0.10 | −0.04 |
| 112 | 9.11 | Cl 84% | 0.04 | −0.11 | 0.13 | 0.02 |
| 113 | 9.17 | Cl 74% | 0.24 | 0.16 | 0.34 | 0.25 |
| 114 | 9.19 | Cl 94% | 0.15 | −0.05 | 0.20 | 0.10 |
| 115 | 9.31 | Cl 79% | 0.22 | 0.11 | 0.27 | 0.20 |
| 116 | 9.41 | Cl 82% | 0.10 | 0.03 | 0.20 | 0.11 |
| 117 | 9.55 | Cl 70% | 0.29 | 0.17 | 0.70 | 0.39 |
| 118 | 9.63 | Cl 69% | 0.39 | 0.21 | 0.56 | 0.39 |
| 119 | 9.69 | Cl 67% | 0.47 | 0.23 | 0.57 | 0.42 |
| 120 | 9.75 | Cl 67% | 0.27 | 0.18 | 0.66 | 0.37 |
| 121 | 9.83 | Cl 78% | 0.02 | −0.19 | 0.14 | −0.01 |
| 122 | 9.91 | Cl 76% | −0.03 | −0.25 | −0.02 | −0.10 |
| 123 | 10.00 | Cl 75% | 0.02 | −0.15 | 0.05 | −0.03 |
| 124 | 10.03 | Cl 77% | −0.02 | −0.16 | 0.00 | −0.06 |
| 125 | 10.41 | Cl 66% | 0.33 | 0.21 | 0.36 | 0.30 |
| 126 | 10.50 | Cl 68% | 0.29 | 0.16 | 0.31 | 0.25 |

Over the whole mesh, with the branches numbered by frequency at each wave vector:

| Branch | Range (THz) | Mean γ | Its standard deviation | Heat capacity at 300 K (k) | Mostly |
| --- | --- | --- | --- | --- | --- |
| 1 | 0.06 to 0.47 | 1.15 | 1.81 | 0.989 | Au 42% |
| 2 | 0.11 to 0.56 | 2.10 | 1.02 | 1.000 | Au 45% |
| 3 | 0.21 to 0.59 | 2.14 | 1.02 | 0.999 | Au 41% |
| 4 | 0.37 to 0.62 | 2.80 | 1.43 | 0.999 | Au 39% |
| 5 | 0.53 to 0.67 | 2.64 | 0.92 | 0.999 | Au 35% |
| 6 | 0.58 to 0.71 | 3.13 | 1.11 | 0.999 | Au 35% |
| 7 | 0.64 to 0.75 | 2.95 | 0.98 | 0.999 | Au 33% |
| 8 | 0.70 to 0.79 | 2.78 | 1.13 | 0.999 | Au 34% |
| 9 | 0.76 to 0.85 | 3.10 | 0.96 | 0.999 | Au 30% |
| 10 | 0.80 to 0.89 | 2.99 | 0.92 | 0.998 | Au 32% |
| 11 | 0.83 to 0.94 | 2.46 | 0.64 | 0.998 | Au 31% |
| 12 | 0.87 to 1.00 | 2.35 | 0.57 | 0.998 | Au 31% |
| 13 | 0.90 to 1.04 | 2.15 | 0.41 | 0.998 | Au 32% |
| 14 | 0.96 to 1.05 | 1.92 | 0.37 | 0.998 | Au 30% |
| 15 | 1.00 to 1.08 | 1.82 | 0.34 | 0.998 | Au 29% |
| 16 | 1.04 to 1.12 | 1.91 | 0.35 | 0.998 | Cs 32% |
| 17 | 1.08 to 1.15 | 1.67 | 0.33 | 0.997 | Cs 32% |
| 18 | 1.11 to 1.17 | 1.67 | 0.36 | 0.997 | Cs 34% |
| 19 | 1.14 to 1.21 | 1.69 | 0.33 | 0.997 | Cs 36% |
| 20 | 1.16 to 1.24 | 1.71 | 0.29 | 0.997 | Cs 40% |
| 21 | 1.19 to 1.26 | 1.82 | 0.27 | 0.997 | Cs 45% |
| 22 | 1.21 to 1.29 | 1.73 | 0.26 | 0.997 | Cs 47% |
| 23 | 1.25 to 1.32 | 1.79 | 0.28 | 0.997 | Cs 49% |
| 24 | 1.27 to 1.37 | 1.82 | 0.26 | 0.996 | Cs 50% |
| 25 | 1.30 to 1.38 | 1.80 | 0.29 | 0.996 | Cs 52% |
| 26 | 1.33 to 1.42 | 1.67 | 0.26 | 0.996 | Cs 53% |
| 27 | 1.36 to 1.43 | 1.68 | 0.22 | 0.996 | Cs 53% |
| 28 | 1.39 to 1.46 | 1.72 | 0.25 | 0.996 | Cs 54% |
| 29 | 1.42 to 1.49 | 1.66 | 0.26 | 0.995 | Cs 51% |
| 30 | 1.45 to 1.52 | 1.68 | 0.25 | 0.995 | Cs 49% |
| 31 | 1.49 to 1.56 | 1.68 | 0.25 | 0.995 | Cs 50% |
| 32 | 1.52 to 1.61 | 1.67 | 0.21 | 0.995 | Cs 47% |
| 33 | 1.55 to 1.64 | 1.65 | 0.19 | 0.995 | Cs 47% |
| 34 | 1.59 to 1.68 | 1.59 | 0.23 | 0.994 | Cs 46% |
| 35 | 1.65 to 1.73 | 1.57 | 0.24 | 0.994 | Cs 46% |
| 36 | 1.70 to 1.77 | 1.65 | 0.29 | 0.994 | Cs 43% |
| 37 | 1.74 to 1.80 | 1.76 | 0.24 | 0.993 | Cl 38% |
| 38 | 1.76 to 1.84 | 1.77 | 0.26 | 0.993 | Cl 39% |
| 39 | 1.81 to 1.88 | 1.84 | 0.27 | 0.993 | Cl 44% |
| 40 | 1.85 to 1.92 | 1.74 | 0.20 | 0.992 | Cl 48% |
| 41 | 1.88 to 1.97 | 1.80 | 0.24 | 0.992 | Cl 47% |
| 42 | 1.94 to 2.00 | 1.91 | 0.24 | 0.992 | Cl 50% |
| 43 | 1.98 to 2.04 | 1.87 | 0.29 | 0.991 | Cl 52% |
| 44 | 2.02 to 2.10 | 1.99 | 0.28 | 0.991 | Cl 53% |
| 45 | 2.06 to 2.12 | 1.92 | 0.21 | 0.991 | Cl 54% |
| 46 | 2.09 to 2.16 | 1.91 | 0.25 | 0.990 | Cl 55% |
| 47 | 2.13 to 2.20 | 1.92 | 0.22 | 0.990 | Cl 56% |
| 48 | 2.16 to 2.23 | 1.84 | 0.20 | 0.990 | Cl 55% |
| 49 | 2.18 to 2.26 | 1.79 | 0.29 | 0.990 | Cl 57% |
| 50 | 2.20 to 2.29 | 1.90 | 0.21 | 0.989 | Cl 58% |
| 51 | 2.27 to 2.33 | 1.70 | 0.20 | 0.989 | Cl 57% |
| 52 | 2.31 to 2.39 | 1.74 | 0.16 | 0.988 | Cl 53% |
| 53 | 2.38 to 2.43 | 1.37 | 0.29 | 0.988 | Cl 53% |
| 54 | 2.42 to 2.48 | 1.52 | 0.27 | 0.987 | Cl 55% |
| 55 | 2.47 to 2.53 | 1.54 | 0.22 | 0.987 | Cl 59% |
| 56 | 2.51 to 2.56 | 1.55 | 0.17 | 0.986 | Cl 59% |
| 57 | 2.54 to 2.60 | 1.44 | 0.18 | 0.986 | Cl 58% |
| 58 | 2.57 to 2.63 | 1.22 | 0.20 | 0.986 | Cl 57% |
| 59 | 2.61 to 2.67 | 1.11 | 0.19 | 0.985 | Cl 53% |
| 60 | 2.64 to 2.70 | 1.20 | 0.23 | 0.985 | Cl 53% |
| 61 | 2.68 to 2.74 | 1.23 | 0.14 | 0.984 | Cl 56% |
| 62 | 2.72 to 2.79 | 1.32 | 0.15 | 0.984 | Cl 59% |
| 63 | 2.76 to 2.83 | 1.50 | 0.19 | 0.983 | Cl 65% |
| 64 | 2.79 to 2.88 | 1.43 | 0.19 | 0.983 | Cl 63% |
| 65 | 2.82 to 2.93 | 1.42 | 0.23 | 0.983 | Cl 67% |
| 66 | 2.93 to 2.97 | 1.51 | 0.22 | 0.982 | Cl 73% |
| 67 | 2.97 to 3.02 | 1.68 | 0.19 | 0.981 | Cl 76% |
| 68 | 3.05 to 3.12 | 0.71 | 0.18 | 0.980 | Cl 63% |
| 69 | 3.07 to 3.16 | 1.14 | 0.09 | 0.979 | Cl 70% |
| 70 | 3.16 to 3.23 | 1.05 | 0.12 | 0.979 | Cl 78% |
| 71 | 3.20 to 3.27 | 1.09 | 0.09 | 0.978 | Cl 81% |
| 72 | 3.26 to 3.32 | 0.95 | 0.08 | 0.977 | Cl 80% |
| 73 | 3.31 to 3.36 | 1.11 | 0.15 | 0.977 | Cl 69% |
| 74 | 3.36 to 3.42 | 0.84 | 0.11 | 0.976 | Cl 76% |
| 75 | 3.41 to 3.48 | 0.76 | 0.09 | 0.975 | Cl 75% |
| 76 | 3.45 to 3.54 | 0.76 | 0.08 | 0.974 | Cl 77% |
| 77 | 3.51 to 3.61 | 0.86 | 0.07 | 0.974 | Cl 76% |
| 78 | 3.59 to 3.67 | 0.71 | 0.05 | 0.972 | Cl 77% |
| 79 | 3.64 to 3.71 | 0.77 | 0.07 | 0.972 | Cl 79% |
| 80 | 3.70 to 3.75 | 0.83 | 0.08 | 0.971 | Cl 80% |
| 81 | 3.74 to 3.80 | 0.80 | 0.08 | 0.970 | Cl 78% |
| 82 | 3.77 to 3.86 | 0.78 | 0.06 | 0.970 | Cl 78% |
| 83 | 3.85 to 3.90 | 0.87 | 0.06 | 0.969 | Cl 78% |
| 84 | 3.88 to 3.92 | 0.94 | 0.09 | 0.968 | Cl 78% |
| 85 | 3.92 to 3.98 | 0.92 | 0.12 | 0.967 | Cl 80% |
| 86 | 3.97 to 4.01 | 1.01 | 0.09 | 0.967 | Cl 82% |
| 87 | 4.01 to 4.07 | 0.93 | 0.07 | 0.966 | Cl 84% |
| 88 | 4.03 to 4.11 | 0.97 | 0.08 | 0.965 | Cl 85% |
| 89 | 4.09 to 4.17 | 1.03 | 0.09 | 0.964 | Cl 85% |
| 90 | 4.15 to 4.24 | 0.98 | 0.09 | 0.963 | Cl 83% |
| 91 | 4.21 to 4.33 | 0.85 | 0.14 | 0.962 | Cl 81% |
| 92 | 4.27 to 4.49 | 0.82 | 0.08 | 0.960 | Cl 78% |
| 93 | 4.43 to 4.57 | 0.67 | 0.03 | 0.958 | Cl 79% |
| 94 | 4.54 to 4.68 | 0.71 | 0.05 | 0.956 | Cl 79% |
| 95 | 6.70 to 6.73 | 1.47 | 0.00 | 0.909 | Cl 76% |
| 96 | 7.15 to 7.18 | 1.11 | 0.00 | 0.897 | Cl 75% |
| 97 | 7.60 to 7.62 | 0.56 | 0.00 | 0.885 | Cl 72% |
| 98 | 7.72 to 7.77 | 0.49 | 0.01 | 0.881 | Cl 81% |
| 99 | 7.82 to 7.83 | 0.51 | 0.00 | 0.879 | Cl 88% |
| 100 | 7.96 to 7.99 | 0.56 | 0.01 | 0.875 | Cl 77% |
| 101 | 7.98 to 8.01 | 0.58 | 0.01 | 0.874 | Cl 78% |
| 102 | 8.05 to 8.07 | 0.56 | 0.00 | 0.872 | Cl 76% |
| 103 | 8.20 to 8.24 | 0.78 | 0.00 | 0.868 | Cl 75% |
| 104 | 8.34 to 8.39 | 0.71 | 0.01 | 0.863 | Cl 73% |
| 105 | 8.61 to 8.63 | 0.42 | 0.02 | 0.856 | Cl 70% |
| 106 | 8.68 to 8.73 | 0.37 | 0.05 | 0.853 | Cl 82% |
| 107 | 8.69 to 8.75 | 0.42 | 0.06 | 0.852 | Cl 87% |
| 108 | 8.78 to 8.82 | 0.56 | 0.01 | 0.850 | Cl 82% |
| 109 | 8.91 to 8.94 | 0.08 | 0.07 | 0.846 | Cl 90% |
| 110 | 8.94 to 9.00 | 0.20 | 0.04 | 0.845 | Cl 88% |
| 111 | 9.04 to 9.13 | 0.00 | 0.04 | 0.841 | Cl 89% |
| 112 | 9.10 to 9.17 | 0.12 | 0.07 | 0.840 | Cl 83% |
| 113 | 9.15 to 9.20 | 0.17 | 0.05 | 0.838 | Cl 83% |
| 114 | 9.19 to 9.27 | 0.11 | 0.04 | 0.837 | Cl 89% |
| 115 | 9.31 to 9.38 | 0.21 | 0.04 | 0.833 | Cl 77% |
| 116 | 9.38 to 9.46 | 0.10 | 0.04 | 0.830 | Cl 84% |
| 117 | 9.54 to 9.57 | 0.44 | 0.03 | 0.826 | Cl 68% |
| 118 | 9.62 to 9.67 | 0.37 | 0.02 | 0.823 | Cl 68% |
| 119 | 9.68 to 9.76 | 0.38 | 0.05 | 0.821 | Cl 67% |
| 120 | 9.75 to 9.83 | 0.30 | 0.07 | 0.819 | Cl 68% |
| 121 | 9.83 to 9.89 | 0.01 | 0.02 | 0.816 | Cl 77% |
| 122 | 9.90 to 9.93 | −0.07 | 0.06 | 0.814 | Cl 76% |
| 123 | 9.98 to 10.03 | 0.02 | 0.03 | 0.811 | Cl 75% |
| 124 | 10.03 to 10.08 | −0.04 | 0.04 | 0.810 | Cl 76% |
| 125 | 10.41 to 10.47 | 0.27 | 0.03 | 0.797 | Cl 68% |
| 126 | 10.49 to 10.55 | 0.29 | 0.02 | 0.794 | Cl 66% |

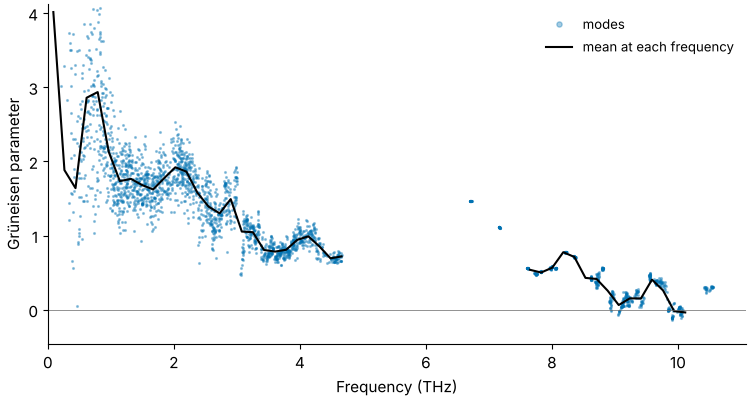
The volume Grüneisen parameters of 2,500 modes of S15 picked at random from the mesh, of which 22 lie outside the plot. A positive one softens as the crystal swells. Modes with a negative one hold 2.3% of the heat capacity at 300 K.

#### Expansion to first order

Warming at a fixed cell builds up a thermal pressure, positive in compression, whose slope with temperature is Σ c·γᵢ/V over the modes, where c is a mode's heat capacity. Letting the cell yield turns that into α = S·Σ c·γ/V. At 300 K, Cv = 2.8513 k per atom and V = 29.501 Å³ per atom, so Cv/V = 1.3344 MPa/K.

| Direction | γ, weighted by heat capacity | Thermal pressure's slope (MPa/K) | α (10⁻⁶/K) |
| --- | --- | --- | --- |
| xx | 1.363 | 1.819 | 52.62 |
| yy | 1.084 | 1.447 | 15.02 |
| zz | 1.450 | 1.935 | 52.50 |
| yz | −0.013 | −0.018 | −20.39 |
| xz | 0.121 | 0.161 | 11.70 |
| xy | −0.009 | −0.012 | −2.21 |

The first three add up to a volume coefficient of 120.1×10⁻⁶/K, and the shears are engineering strains. The tensor's principal values are 12.4, 47.8, 59.9×10⁻⁶/K. Zero-point motion alone swells the static cell by 0.71% in volume. The heat capacity at constant pressure adds T·V·α·C·α, which is 0.1419 k per atom at 300 K.

| T (K) | γ = αBV/Cv | α along a (10⁻⁶/K) | along b | along c | α volume | Volume over the static one (%) | Cp (J/(K mol of atoms)) |
| --- | --- | --- | --- | --- | --- | --- | --- |
| 30 | 1.857 | 30.14 | 1.63 | 32.58 | 59.76 | 0.786 | 8.142 |
| 40 | 1.756 | 36.11 | 6.08 | 37.09 | 74.24 | 0.854 | 10.720 |
| 50 | 1.685 | 40.05 | 9.41 | 40.15 | 84.37 | 0.933 | 12.721 |
| 75 | 1.563 | 45.47 | 14.44 | 44.70 | 99.15 | 1.165 | 16.192 |
| 100 | 1.476 | 48.12 | 17.09 | 47.22 | 106.82 | 1.423 | 18.551 |
| 125 | 1.414 | 49.66 | 18.65 | 48.81 | 111.34 | 1.697 | 20.262 |
| 150 | 1.372 | 50.62 | 19.62 | 49.86 | 114.21 | 1.979 | 21.520 |
| 200 | 1.320 | 51.72 | 20.70 | 51.11 | 117.48 | 2.559 | 23.177 |
| 250 | 1.293 | 52.29 | 21.25 | 51.78 | 119.16 | 3.151 | 24.194 |
| 300 | 1.277 | 52.62 | 21.56 | 52.17 | 120.14 | 3.749 | 24.887 |
| 350 | 1.267 | 52.82 | 21.76 | 52.41 | 120.74 | 4.352 | 25.404 |
| 400 | 1.261 | 52.96 | 21.89 | 52.58 | 121.15 | 4.957 | 25.820 |
| 450 | 1.256 | 53.05 | 21.97 | 52.70 | 121.43 | 5.563 | 26.173 |

Under 30 K the mesh is too coarse for the few modes that count. By 500 K the strain from warming has passed 1.7% in the mean or 3% in one direction, and a theory of first order gives no value.

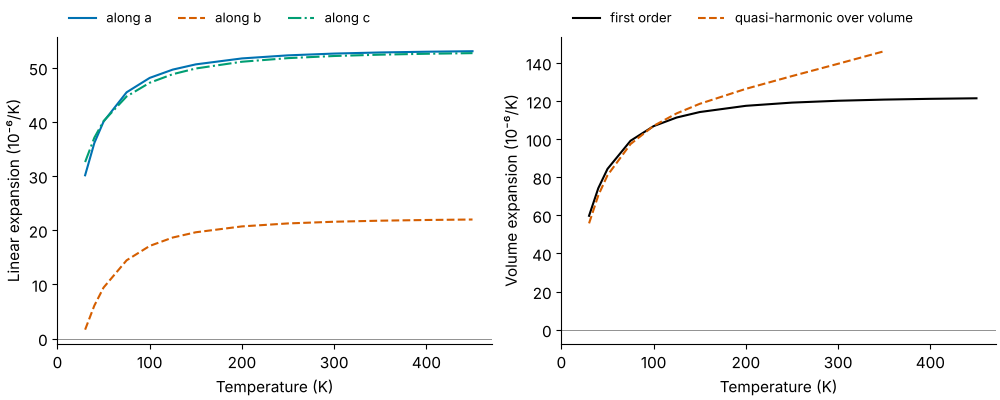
The coefficients of thermal expansion of S15, along the conventional cell's axes to first order (left) and of its volume (right). The first-order curves end before the strain from warming passes 1.7% in the mean or 3% in one direction. The quasi-harmonic curve ends where its least free energy leaves the volumes in the fit, or at 1,000 K.

#### The quasi-harmonic approximation over volume

At each of these volumes the cell's shape and the atoms were relaxed in the static potential, and the phonons were calculated again. Energies are in meV per atom, the static one being measured from the static minimum.

| Change (%) | Volume (Å³/atom) | Static energy | Static pressure (GPa) | Lowest mode (THz) | Mean (THz) | Phonons' free energy at 0 K | 300 K | 600 K | 900 K | In the fit |
| --- | --- | --- | --- | --- | --- | --- | --- | --- | --- | --- |
| −3.5 | 28.469 | 1.74 | 0.555 | 0.08 | 4.078 | 25.30 | −55.04 | −220.78 | −426.40 | yes |
| −2.0 | 28.911 | 0.55 | 0.308 | 0.08 | 4.034 | 25.02 | −56.23 | −223.11 | −429.88 | yes |
| −1.0 | 29.206 | 0.13 | 0.148 | 0.07 | 4.001 | 24.82 | −57.22 | −225.06 | −432.79 | yes |
| 0.0 | 29.501 | 0.00 | 0.000 | 0.06 | 3.970 | 24.63 | −58.24 | −227.07 | −435.80 | yes |
| 1.0 | 29.796 | 0.13 | −0.137 | 0.06 | 3.942 | 24.45 | −59.12 | −228.80 | −438.39 | yes |
| 2.0 | 30.091 | 0.50 | −0.264 | 0.05 | 3.914 | 24.28 | −60.04 | −230.61 | −441.09 | yes |
| 3.5 | 30.534 | 1.47 | −0.437 | 0.04 | 3.875 | 24.04 | −61.39 | −233.26 | −445.06 | yes |
| 5.0 | 30.976 | 2.89 | −0.588 | 0.03 | 3.840 | 23.82 | −62.67 | −235.79 | −448.83 | yes |
| 7.0 | 31.566 | 5.38 | −0.756 | 0.04i | 3.795 | 23.54 | −64.50 | −239.39 | −454.20 | no |
| 9.5 | 32.304 | 9.25 | −0.918 | 0.11i | 3.746 | 23.24 | −66.75 | −243.79 | −460.74 | no |

Modes that are imaginary or under 0.1 THz are left out of the sums, and take their entropy with them. So the fit uses the longest run of volumes round the static one in which a real lowest mode keeps a third of its frequency, the share that is left out changes by under 0.05%, the cell relaxed, and the results lie on smooth curves.

The static energy is fitted by a third-order Birch–Murnaghan curve, which gives the calculated pressures within 0.01 GPa, and the phonons' free energy by a parabola, which misses it at 300 K by at most 0.119 meV per atom. Their sum F is least at the equilibrium volume. There B = V·∂²F/∂V², α = (∂s/∂V)/B with s the entropy, and Cp = Cv + T·V·B·α².

| T (K) | Volume (Å³/atom) | B (GPa) | α volume (10⁻⁶/K) | The same to first order | Cp (J/(K mol of atoms)) |
| --- | --- | --- | --- | --- | --- |
| 0 | 29.7056 | 13.9 | 0.0 | 0.0 | 0.000 |
| 50 | 29.7689 | 13.6 | 81.0 | 84.4 | 12.789 |
| 75 | 29.8360 | 13.4 | 97.4 | 99.1 | 16.240 |
| 100 | 29.9125 | 13.2 | 107.0 | 106.8 | 18.583 |
| 125 | 29.9952 | 12.9 | 113.5 | 111.3 | 20.283 |
| 150 | 30.0824 | 12.7 | 118.5 | 114.2 | 21.532 |
| 200 | 30.2673 | 12.2 | 126.4 | 117.5 | 23.187 |
| 250 | 30.4642 | 11.7 | 133.1 | 119.2 | 24.221 |
| 300 | 30.6729 | 11.2 | 139.5 | 120.1 | 24.954 |
| 350 | 30.8923 | 10.7 | 146.1 | 120.7 | 25.537 |

By 400 K the least free energy has left the volumes in the fit, and no value is given.

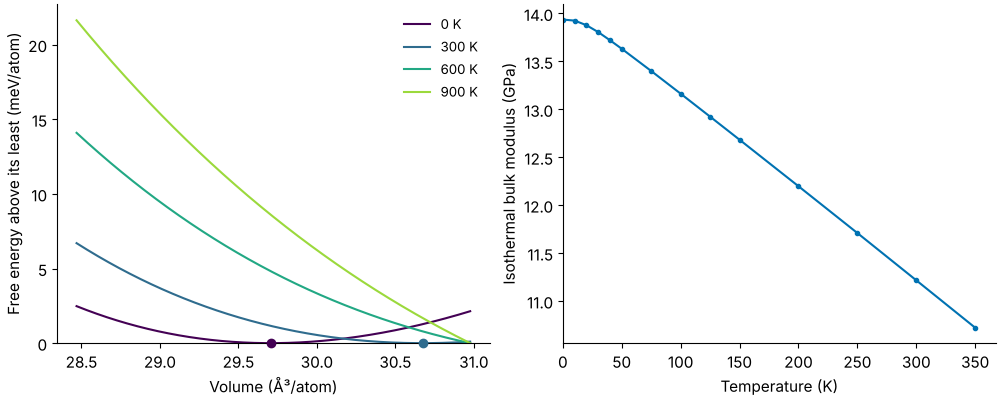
The fitted quasi-harmonic free energy of S15 against volume, each curve measured from its own lowest value, with a dot on each minimum that lies inside the range (left). The bulk modulus is the curvature at the minimum (right).

#### Error bars

The first-order calculation was repeated with a supercell of 126 atoms, a mesh of 6×6×4 and strains of ±1.0%. Its lowest mode is 0.12 THz. At 300 K the two runs give the following.

| Run | α along a (10⁻⁶/K) | along b | along c | α volume | γ = αBV/Cv | Static B (GPa) | Cp (J/(K mol of atoms)) | Entropy (J/(K mol of atoms)) |
| --- | --- | --- | --- | --- | --- | --- | --- | --- |
| Main | 52.62 | 21.56 | 52.17 | 120.14 | 1.28 | 14.19 | 24.89 | 44.98 |
| Repeated | 48.98 | 30.27 | 41.52 | 115.54 | 1.23 | 14.23 | 24.75 | 45.02 |

The fit over volume was repeated without an outer volume.

| Fit | B (GPa) | α volume (10⁻⁶/K) |
| --- | --- | --- |
| All volumes | 11.22 | 139.54 |
| Without the smallest | 12.32 | 121.92 |

The potential was tested against r²SCAN+rVV10 in a cell of 42 atoms of S15, at rest and with every atom moved at random by about 0.06 Å along each axis, one way and then the opposite way. The part of the forces that changes sign is harmonic, and the part that keeps its sign is anharmonic.

| Part | DFT's rms force (eV/Å) | The potential's over DFT's, by least squares | Rms miss |
| --- | --- | --- | --- |
| Harmonic | 0.4030 | 1.04 | 5% |
| Anharmonic | 0.0792 | 1.04 | 5% |

Scaling each set of constants to match DFT gives a further row. The expansion goes as the cubic constants over the square of the harmonic ones, γ as their plain ratio, B as the harmonic ones, and the entropy as −1.5R times their logarithm.

| Value | Source | Arithmetic | Change |
| --- | --- | --- | --- |
| Volume expansion, first order (10⁻⁶/K) | supercell, mesh and strain | 115.54 − 120.14 | −4.60 |
| Volume expansion, first order (10⁻⁶/K) | the two theories | 139.54 − 120.14 | 19.40 |
| Volume expansion, first order (10⁻⁶/K) | the potential against DFT | 120.14 × (1.04²/1.04 − 1) | 4.81 |
| Volume expansion, quasi-harmonic over volume (10⁻⁶/K) | the two theories | 120.14 − 139.54 | −19.40 |
| Volume expansion, quasi-harmonic over volume (10⁻⁶/K) | the fit's range | 121.92 − 139.54 | −17.62 |
| Volume expansion, quasi-harmonic over volume (10⁻⁶/K) | the potential against DFT | 139.54 × (1.04²/1.04 − 1) | 5.58 |
| Grüneisen parameter, αBV/Cv | supercell, mesh and strain | 1.23 − 1.28 | −0.05 |
| Grüneisen parameter, αBV/Cv | the two theories | 19.40 × 0.0106, which is BV/Cv in 10⁶ K | 0.21 |
| Grüneisen parameter, αBV/Cv | the potential against DFT | 1.28 × (1.04/1.04 − 1) | 0.00 |
| Cp (J/(K mol of atoms)) | supercell, mesh and strain | 24.75 − 24.89 | −0.14 |
| Cp (J/(K mol of atoms)) | the expansion's bar | 2 × 20.51/120.14 × 1.18, which is Cp − Cv | 0.40 |
| Vibrational entropy (J/(K mol of atoms)) | supercell, mesh and strain | 45.02 − 44.98 | 0.04 |
| Vibrational entropy (J/(K mol of atoms)) | the potential against DFT | 1.5R × ln 1.04 | 0.49 |
| Static bulk modulus (GPa) | supercell, mesh and strain | 14.23 − 14.19 | 0.04 |
| Static bulk modulus (GPa) | the potential against DFT | 14.19 × (1/1.04 − 1) | −0.55 |
| Bulk modulus, quasi-harmonic over volume (GPa) | the fit's range | 12.32 − 11.22 | 1.10 |
| Bulk modulus, quasi-harmonic over volume (GPa) | the potential against DFT | 11.22 × (1/1.04 − 1) | −0.43 |

A value's bar is the root of the sum of the squares of its changes, and at least one in the last place that is printed.

### The polymorph's values

| At 300 K | Value | Error bar | The bar covers |
| --- | --- | --- | --- |
| Volume expansion, first order (10⁻⁶/K) | 120.1 | ±20.5 | supercell, mesh and strain; the two theories; the potential against DFT |
| Volume expansion, quasi-harmonic over volume (10⁻⁶/K) | 139.5 | ±26.8 | the two theories; the fit's range; the potential against DFT |
| Grüneisen parameter, αBV/Cv | 1.28 | ±0.22 | supercell, mesh and strain; the two theories; the potential against DFT |
| Cp (J/(K mol of atoms)) | 24.89 | ±0.42 | supercell, mesh and strain; the expansion's bar |
| Vibrational entropy (J/(K mol of atoms)) | 44.98 | ±0.49 | supercell, mesh and strain; the potential against DFT |
| Static bulk modulus (GPa) | 14.2 | ±0.6 | supercell, mesh and strain; the potential against DFT |
| Bulk modulus, quasi-harmonic over volume (GPa) | 11.2 | ±1.2 | the fit's range; the potential against DFT |
| Cp (J/(g K)) | 0.340 | ±0.006 | supercell, mesh and strain; the expansion's bar |
| Debye temperature of the hot limit, from the mean square frequency (K) | 312 | not calculated | nothing |

The linear expansion of S15 at 300 K, to first order and in 10⁻⁶/K, is:

| Run | Along a | Along b | Along c | Least principal value | Middle | Greatest |
| --- | --- | --- | --- | --- | --- | --- |
| Main | 52.6 | 21.6 | 52.2 | 12.4 | 47.8 | 59.9 |
| Repeated with other settings | 49.0 | 30.3 | 41.5 | 24.4 | 41.6 | 49.5 |

As a test, six supercells were drawn from the harmonic phonons' own distribution of displacements, with zero-point motion. This is the rms force that the harmonic constants miss in them, as a share of the whole, at the first of 100, 300 and 600 K where it passes 40%. A large share need not shift an element's mean frequency much.

| T (K) | All atoms of S15 | Cl | K | Zn | Cs | Au | Tl |
| --- | --- | --- | --- | --- | --- | --- | --- |
| 300 | 41% | 42% | 62% | 35% | 44% | 39% | 52% |

No bar covers anharmonicity beyond the quasi-harmonic level or the functional's error. The test against DFT enters only as overall ratios of the forces in a fixed cell, and strains nothing, so the potential's error can be far over these bars, most of all in the bulk modulus. In S15 41% of the rms force at 300 K isn't harmonic, so its values at that temperature and above are rough. No separate long-range electric term is added to the phonons, so the splitting of longitudinal from transverse optical modes is missing at Γ and rough near it. Values above room temperature assume that the phase survives.

## Inelastic neutron scattering of polymorph S15

The phonons here are calculated in the learned interatomic potential that was used for the structure search.

A neutron that creates a phonon loses that phonon's energy, so the scattering at each momentum transfer Q maps the spectrum. For one mode of angular frequency ω and eigenvector e, the strength is |Σ b·exp(−Q·U·Q/2)·(Q·e)/√m|²·(n + 1)·ħ/(2ω). Σ runs over the primitive cell's N atoms, b is the natural element's coherent scattering length in pymatgen's table, U the atom's mean square displacement, m its mass and n the mode's occupation. The dynamical matrix is taken at Q with the atoms' positions in its phases, so e already holds the phase factor through which the atoms interfere. S(Q, E) is the sum of the strengths in an energy bin, averaged over the directions of Q, and divided by N and by the bin's width. Modes under 0.1 THz are left out.

### Polymorph S15

The phonons are the learned potential's, from a supercell of 210 atoms. In each of 40 shells of Q, 0.25 1/Å thick, 100 vectors were drawn at random. The table gives S(Q, E) in thousandths of fm² per meV and atom, averaged over ranges of Q in 1/Å. Empty rows are skipped. Below the optical modes the scattering comes from few of the vectors, and is the least sure. Warming fills the low modes, but its thermal factor also weakens every one-phonon line, so the warm spectrum can lie under the cold one at high energies.

| Energy (meV) | 20 K, Q 0 to 2 | 20 K, Q 2 to 4 | 20 K, Q 4 to 6 | 20 K, Q 6 to 8 | 20 K, Q 8 to 10 | 300 K, Q 2 to 10 |
| --- | --- | --- | --- | --- | --- | --- |
| 0.0 to 1.1 | 6.0 | 133.6 | 337.1 | 336.4 | 546.6 | 910.5 |
| 1.1 to 2.3 | 32.2 | 390.3 | 815.0 | 1285.9 | 1886.8 | 1733.7 |
| 2.3 to 3.4 | 32.6 | 333.3 | 720.4 | 1215.9 | 1727.3 | 1272.8 |
| 3.4 to 4.5 | 26.8 | 242.8 | 551.6 | 954.3 | 1292.1 | 849.2 |
| 4.5 to 5.7 | 22.8 | 205.4 | 465.7 | 814.3 | 1125.7 | 652.2 |
| 5.7 to 6.8 | 16.8 | 143.1 | 332.5 | 575.3 | 772.4 | 386.8 |
| 6.8 to 7.9 | 19.2 | 146.6 | 347.7 | 564.1 | 795.0 | 329.3 |
| 7.9 to 9.1 | 23.3 | 180.0 | 410.7 | 706.7 | 948.2 | 397.8 |
| 9.1 to 10.2 | 19.0 | 141.4 | 343.3 | 551.9 | 765.2 | 291.7 |
| 10.2 to 11.3 | 19.0 | 153.5 | 343.0 | 599.3 | 809.1 | 294.0 |
| 11.3 to 12.5 | 16.1 | 117.5 | 282.6 | 480.4 | 650.8 | 211.1 |
| 12.5 to 13.6 | 13.2 | 95.6 | 230.4 | 354.9 | 519.5 | 143.4 |
| 13.6 to 14.8 | 11.9 | 94.3 | 230.1 | 363.6 | 524.2 | 132.1 |
| 14.8 to 15.9 | 11.9 | 91.7 | 215.9 | 374.7 | 508.4 | 136.1 |
| 15.9 to 17.0 | 14.9 | 107.1 | 258.6 | 448.6 | 598.1 | 167.0 |
| 17.0 to 18.2 | 8.5 | 55.6 | 140.2 | 240.7 | 331.4 | 87.2 |
| 18.2 to 19.3 | 5.2 | 32.6 | 79.7 | 128.5 | 200.3 | 47.9 |
| 19.3 to 20.4 | 0.1 | 0.5 | 0.8 | 1.9 | 2.6 | 0.6 |
| 27.2 to 28.4 | 1.7 | 8.7 | 24.1 | 42.0 | 57.5 | 9.3 |
| 29.5 to 30.6 | 1.6 | 8.3 | 22.8 | 38.9 | 55.1 | 8.6 |
| 30.6 to 31.8 | 1.6 | 7.6 | 20.6 | 34.4 | 44.5 | 7.1 |
| 31.8 to 32.9 | 3.4 | 17.0 | 44.9 | 78.3 | 103.8 | 15.2 |
| 32.9 to 34.0 | 5.7 | 29.4 | 82.7 | 136.3 | 188.5 | 30.2 |
| 34.0 to 35.2 | 1.5 | 7.1 | 19.4 | 34.8 | 47.6 | 9.6 |
| 35.2 to 36.3 | 4.1 | 21.8 | 61.9 | 100.7 | 140.5 | 29.2 |
| 36.3 to 37.5 | 4.1 | 24.4 | 65.4 | 115.0 | 154.2 | 25.8 |
| 37.5 to 38.6 | 5.2 | 29.3 | 77.0 | 135.0 | 179.2 | 27.0 |
| 38.6 to 39.7 | 3.4 | 17.6 | 46.0 | 83.8 | 107.0 | 17.0 |
| 39.7 to 40.9 | 4.9 | 22.5 | 62.3 | 107.1 | 139.3 | 21.4 |
| 40.9 to 42.0 | 4.0 | 16.6 | 46.8 | 77.6 | 105.2 | 10.9 |
| 42.0 to 43.1 | 0.3 | 1.0 | 3.5 | 4.2 | 8.0 | 1.3 |
| 43.1 to 44.3 | 2.0 | 8.4 | 25.8 | 47.2 | 59.4 | 10.3 |

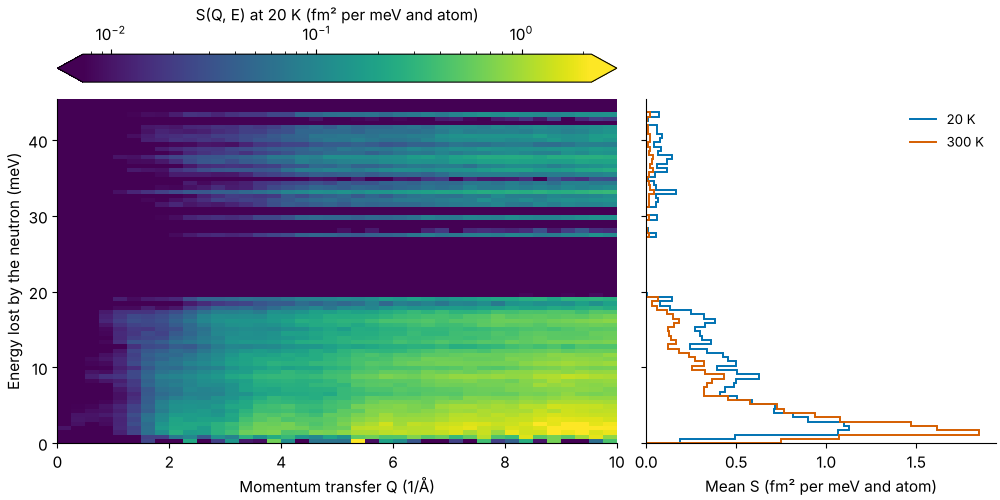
The coherent one-phonon scattering by a powder of S15 at 20 K (left, on a logarithmic scale), and its mean over Q from 2 to 10 1/Å at two temperatures (right). The speckle comes from sampling 100 vectors in each shell of Q.

These are the peaks of the mean spectrum at 20 K. A peak is a bin, 0.57 meV wide, that stands over three combined standard errors above the dip between it and any higher one. The search starts after the first bin that lies wholly above 0.1 THz, and at most the ten highest are listed.

| Energy (meV) | THz | S (fm² per meV and atom) | Standard error of S over ten batches of directions |
| --- | --- | --- | --- |
| 2.0 | 0.48 | 1.1256 | ±0.0228 |
| 8.8 | 2.13 | 0.6245 | ±0.0080 |
| 10.5 | 2.54 | 0.5007 | ±0.0062 |
| 13.3 | 3.22 | 0.3574 | ±0.0046 |
| 16.2 | 3.91 | 0.3832 | ±0.0027 |
| 19.0 | 4.60 | 0.1433 | ±0.0016 |
| 33.2 | 8.03 | 0.1638 | ±0.0029 |
| 36.0 | 8.71 | 0.1127 | ±0.0016 |
| 37.7 | 9.12 | 0.1452 | ±0.0023 |
| 40.6 | 9.81 | 0.0863 | ±0.0014 |

### Limits

As a test, six supercells were drawn from the harmonic phonons' own distribution of displacements, with zero-point motion. This is the rms force that the harmonic constants miss in them, as a share of the whole, at the first of 100, 300 and 600 K where it passes 40%. A large share need not shift an element's mean frequency much.

| T (K) | All atoms of S15 | Cl | K | Zn | Cs | Au | Tl |
| --- | --- | --- | --- | --- | --- | --- | --- |
| 300 | 41% | 42% | 62% | 35% | 44% | 39% | 52% |

The bars cover the sampling alone. Incoherent scattering, absorption, scattering by several phonons and the modes' widths are left out, as is which Q and E an instrument can reach. In S15 41% of the rms force at 300 K isn't harmonic, so its values at that temperature and above are rough. No separate long-range electric term is added to the phonons, so the splitting of longitudinal from transverse optical modes is missing at Γ and rough near it.

## Powder patterns and thermal motion of polymorph S15

DFT here is VASP in r²SCAN+rVV10.

The phonons here are calculated in the learned interatomic potential that was used for the structure search.

A powder pattern is how a laboratory would recognise the phase. The lines' places follow from the cell by Bragg's law, λ = 2d sin θ, and their strengths from the structure factor F = Σ f·exp(−2π² g·U·g)·exp(2πi g·r), summed over the atoms. Here g is the reciprocal vector of length 1/d, r an atom's place, U its tensor of mean square displacements, and f its scattering strength. For X-rays f starts at the atomic number and falls with sin θ/λ, and for neutrons it's a fixed length, which doesn't grow with the atomic number. Both come from standard tables for neutral, natural atoms. The wavelength is set to λ = 1.5406 Å (copper Kα₁) throughout.

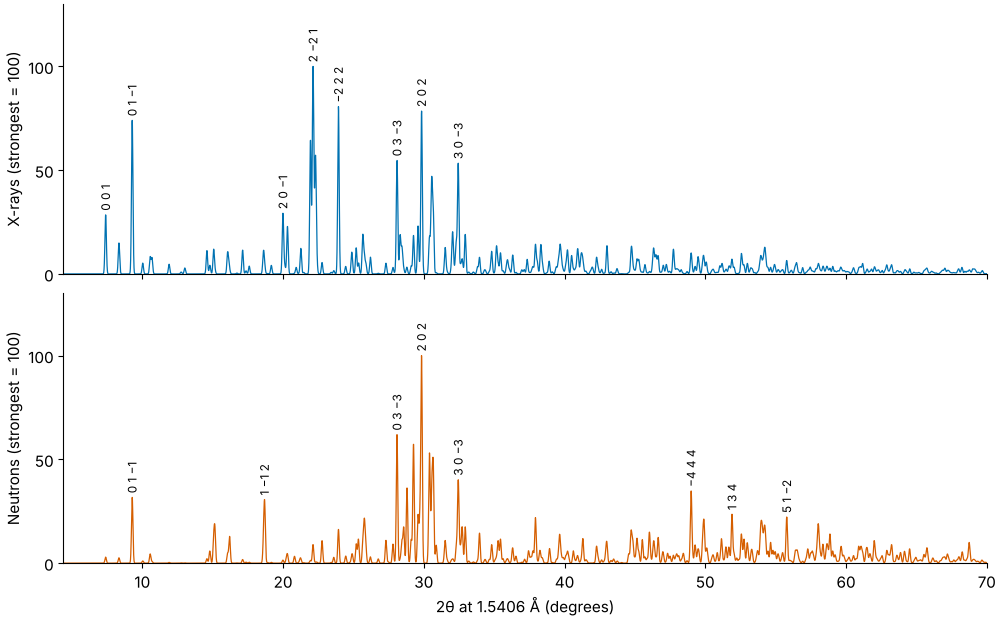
The calculated powder pattern of S15, for X-rays (top) and neutrons (bottom). Lines are given a full width of 0.12°, and some strong peaks are labelled, in the conventional cell of S15, by the reflection that adds the most at their top.

### Polymorph S15

DFT's static cell, in P1, has a = 9.508, b = 12.040 and c = 12.690 Å, with α = 100.7°, β = 103.3° and γ = 112.9°. The thermal strain comes from the learned potential's phonons in twelve strained cells. To first order it is the elastic compliance times Σ E·γ/V, where E is a mode's energy with its zero-point part, γ its Grüneisen tensor and V the volume. At 300 K that gives 1.63%, 0.69% and 1.63% along a, b and c. The cell then has a = 9.662, b = 12.124 and c = 12.896 Å, with α = 100.8°, β = 103.1° and γ = 113.2°, which is 3.8% larger in volume. The fractional coordinates are left as DFT's.

#### Thermal motion

An atom of mass m has U = Σ E·e·e*/(m·ω²), averaged over the mesh's wave vectors and summed over the branches, where E is a mode's energy with its zero-point part and e the atom's part of its eigenvector. These come from the learned potential's harmonic phonons, on a mesh of 8×8×6. A finite mesh misses a little of the longest waves' motion. At 300 K the distinct sites have the following, in Å², with B = 8π²U for the mean.

| Element and Wyckoff letter | x | y | z | Least U | Middle | Greatest | Mean U | B |
| --- | --- | --- | --- | --- | --- | --- | --- | --- |
| Cl a | 0.5926 | 0.3173 | 0.1521 | 0.0265 | 0.0377 | 0.0495 | 0.0379 | 2.99 |
| Cl a | 0.9505 | 0.9557 | 0.3246 | 0.0346 | 0.0545 | 0.1353 | 0.0748 | 5.91 |
| Cl a | 0.6214 | 0.0283 | 0.5165 | 0.0280 | 0.0502 | 0.0677 | 0.0486 | 3.84 |
| Cl a | 0.1804 | 0.2694 | 0.5374 | 0.0327 | 0.0499 | 0.0904 | 0.0577 | 4.55 |
| Cl a | 0.3212 | 0.0518 | 0.8941 | 0.0218 | 0.0347 | 0.0530 | 0.0365 | 2.88 |
| Cl a | 0.3721 | 0.1496 | 0.3479 | 0.0287 | 0.0348 | 0.0454 | 0.0363 | 2.87 |
| Cl a | 0.7197 | 0.3107 | 0.8547 | 0.0277 | 0.0600 | 0.1082 | 0.0653 | 5.15 |
| Cl a | 0.5227 | 0.8908 | 0.7588 | 0.0277 | 0.0335 | 0.0439 | 0.0350 | 2.77 |
| Cl a | 0.2738 | 0.6245 | 0.5104 | 0.0235 | 0.0437 | 0.0852 | 0.0508 | 4.01 |
| Cl a | 0.6351 | 0.4291 | 0.5981 | 0.0243 | 0.0411 | 0.1068 | 0.0574 | 4.53 |
| Cl a | 0.1603 | 0.2199 | 0.0764 | 0.0249 | 0.0384 | 0.0432 | 0.0355 | 2.80 |
| Cl a | 0.8815 | 0.6351 | 0.8897 | 0.0222 | 0.0375 | 0.1212 | 0.0603 | 4.76 |
| Cl a | 0.0192 | 0.3924 | 0.2336 | 0.0219 | 0.0345 | 0.1319 | 0.0628 | 4.96 |
| Cl a | 0.0307 | 0.4405 | 0.7174 | 0.0251 | 0.0376 | 0.0625 | 0.0417 | 3.29 |
| Cl a | 0.5024 | 0.6529 | 0.1925 | 0.0247 | 0.0463 | 0.0548 | 0.0419 | 3.31 |
| Cl a | 0.3871 | 0.3890 | 0.9114 | 0.0253 | 0.0473 | 0.0545 | 0.0424 | 3.35 |
| Cl a | 0.7174 | 0.7714 | 0.5685 | 0.0308 | 0.0474 | 0.0862 | 0.0548 | 4.33 |
| Cl a | 0.3105 | 0.7255 | 0.9491 | 0.0259 | 0.0373 | 0.0439 | 0.0357 | 2.82 |
| Cl a | 0.8674 | 0.6002 | 0.3876 | 0.0248 | 0.0370 | 0.0775 | 0.0464 | 3.67 |
| Cl a | 0.5736 | 0.9898 | 0.2081 | 0.0221 | 0.0358 | 0.0480 | 0.0353 | 2.79 |
| Cl a | 0.9354 | 0.0865 | 0.7767 | 0.0363 | 0.0516 | 0.1137 | 0.0672 | 5.31 |
| Cl a | 0.7404 | 0.8195 | 0.0300 | 0.0252 | 0.0368 | 0.0410 | 0.0344 | 2.71 |
| Cl a | 0.2547 | 0.9963 | 0.5761 | 0.0287 | 0.0495 | 0.0743 | 0.0508 | 4.01 |
| Cl a | 0.1562 | 0.7121 | 0.2367 | 0.0308 | 0.0606 | 0.0831 | 0.0582 | 4.59 |
| K a | 0.7431 | 0.5757 | 0.1029 | 0.0382 | 0.0406 | 0.0842 | 0.0543 | 4.29 |
| Zn a | 0.2085 | 0.0977 | 0.4462 | 0.0297 | 0.0362 | 0.0420 | 0.0360 | 2.84 |
| Zn a | 0.3607 | 0.2386 | 0.0023 | 0.0237 | 0.0278 | 0.0323 | 0.0279 | 2.20 |
| Zn a | 0.8201 | 0.4554 | 0.7575 | 0.0237 | 0.0302 | 0.0334 | 0.0291 | 2.30 |
| Zn a | 0.0764 | 0.5793 | 0.3510 | 0.0233 | 0.0288 | 0.0402 | 0.0308 | 2.43 |
| Zn a | 0.5395 | 0.8041 | 0.1027 | 0.0237 | 0.0278 | 0.0319 | 0.0278 | 2.20 |
| Zn a | 0.6788 | 0.9400 | 0.6550 | 0.0300 | 0.0344 | 0.0423 | 0.0356 | 2.81 |
| Cs a | 0.7391 | 0.1134 | 0.0200 | 0.0286 | 0.0312 | 0.0385 | 0.0327 | 2.58 |
| Cs a | 0.7977 | 0.2868 | 0.4168 | 0.0320 | 0.0383 | 0.0457 | 0.0386 | 3.05 |
| Cs a | 0.4267 | 0.4501 | 0.3465 | 0.0265 | 0.0347 | 0.0433 | 0.0348 | 2.75 |
| Cs a | 0.4744 | 0.5913 | 0.7579 | 0.0271 | 0.0335 | 0.0478 | 0.0361 | 2.85 |
| Cs a | 0.0928 | 0.7494 | 0.6904 | 0.0329 | 0.0343 | 0.0448 | 0.0373 | 2.95 |
| Cs a | 0.1639 | 0.9296 | 0.0851 | 0.0287 | 0.0327 | 0.0384 | 0.0333 | 2.63 |
| Au a | 0.0560 | 0.1733 | 0.6551 | 0.0359 | 0.0387 | 0.0708 | 0.0485 | 3.83 |
| Au a | 0.4848 | 0.1553 | 0.7167 | 0.0289 | 0.0434 | 0.0721 | 0.0481 | 3.80 |
| Au a | 0.3908 | 0.8692 | 0.3754 | 0.0292 | 0.0440 | 0.0656 | 0.0463 | 3.65 |
| Au a | 0.8360 | 0.8677 | 0.4485 | 0.0349 | 0.0402 | 0.0778 | 0.0510 | 4.02 |
| Tl a | 0.1584 | 0.4711 | 0.0014 | 0.0360 | 0.0464 | 0.0637 | 0.0487 | 3.84 |

| T (K) | Mean U of Cl | Mean U of K | Mean U of Zn | Mean U of Cs | Mean U of Au | Mean U of Tl |
| --- | --- | --- | --- | --- | --- | --- |
| 0 | 0.0051 | 0.0061 | 0.0030 | 0.0028 | 0.0026 | 0.0028 |
| 100 | 0.0171 | 0.0190 | 0.0109 | 0.0121 | 0.0163 | 0.0164 |
| 200 | 0.0327 | 0.0365 | 0.0210 | 0.0237 | 0.0324 | 0.0325 |
| 300 | 0.0487 | 0.0543 | 0.0312 | 0.0355 | 0.0485 | 0.0487 |
| 400 | 0.0647 | 0.0722 | 0.0415 | 0.0473 | 0.0646 | 0.0649 |
| 600 | 0.0968 | 0.1081 | 0.0621 | 0.0708 | 0.0968 | 0.0973 |
| 900 | 0.1450 | 0.1621 | 0.0930 | 0.1062 | 0.1452 | 0.1459 |

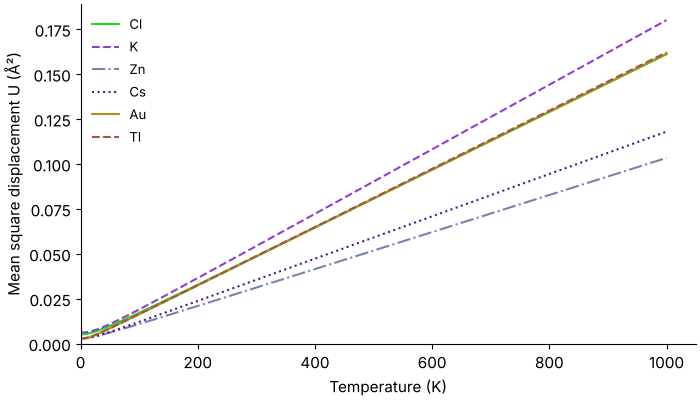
The harmonic mean square displacement along one direction in S15, averaged over directions and over each element's atoms. What remains at 0 K is zero-point motion.

#### The strongest X-ray line, worked through

For 2 −2 1, d = 4.0139 Å, so 2θ = 22.13° and sin θ/λ = 0.1246 per Å. Each element's sum is over its atoms in the calculated cell of 42, and holds their phases and thermal factors.

| Element | f (electrons) | Sum, real part | Imaginary part |
| --- | --- | --- | --- |
| Cl | 14.45 | 2.540 | −1.861 |
| K | 16.00 | −0.879 | 0.363 |
| Zn | 27.06 | −2.174 | 1.286 |
| Cs | 49.00 | −3.836 | 2.423 |
| Au | 73.40 | −3.026 | 2.200 |
| Tl | 74.96 | −0.677 | 0.668 |

Adding f times each sum gives |F| = 604.4 electrons. The line's strength is |F|² times the number of equivalent reflections, 2, times the Lorentz and polarisation factor (1 + cos²2θ)/(sin²θ·cos θ) = 51.4. Neutrons have the same form without the factor 1 + cos²2θ.

#### Lines

From 2θ = 3.1° to 70°, 481 distinct reflections reach 1% of the strongest for X-rays or for neutrons. These are the 150 strongest. Reflections that overlap are listed apart.

| h k l | d (Å) | 2θ (°) | Equivalents | X-ray F (electrons) | X-ray strength (strongest = 100) | Neutron F (fm) | Neutron strength (strongest = 100) |
| --- | --- | --- | --- | --- | --- | --- | --- |
| 0 0 1 | 11.9458 | 7.39 | 2 | 110.3 | 31.0 | 9.7 | 3.0 |
| 0 1 0 | 10.5957 | 8.34 | 2 | 90.2 | 16.3 | 10.2 | 2.6 |
| 0 1 −1 | 9.5210 | 9.28 | 2 | 223.7 | 80.6 | 40.0 | 32.7 |
| 1 −1 0 | 8.8118 | 10.03 | 2 | 64.3 | 5.7 | 7.9 | 1.1 |
| 1 0 0 | 8.3727 | 10.56 | 2 | 84.2 | 8.8 | 17.0 | 4.6 |
| 1 0 −1 | 8.2714 | 10.69 | 2 | 82.7 | 8.3 | 7.0 | 0.8 |
| −1 1 1 | 7.4302 | 11.90 | 2 | 72.4 | 5.1 | 5.4 | 0.4 |
| 0 1 −2 | 6.0666 | 14.59 | 2 | 137.7 | 12.2 | 16.2 | 2.2 |
| 1 0 1 | 5.9838 | 14.79 | 2 | 73.1 | 3.3 | 26.9 | 5.8 |
| 1 0 −2 | 5.8739 | 15.07 | 2 | 123.0 | 9.1 | 36.6 | 10.5 |
| 1 −2 0 | 5.8414 | 15.16 | 2 | 56.2 | 1.9 | 45.4 | 15.9 |
| 0 2 −1 | 5.5157 | 16.06 | 2 | 139.4 | 10.3 | 25.6 | 4.5 |
| 1 1 0 | 5.4664 | 16.20 | 2 | 55.2 | 1.6 | 43.4 | 12.7 |
| −1 1 2 | 5.1734 | 17.13 | 2 | 164.0 | 12.5 | 17.2 | 1.8 |
| −2 1 1 | 4.7696 | 18.59 | 2 | 113.9 | 5.1 | 18.6 | 1.8 |
| 0 2 −2 | 4.7605 | 18.62 | 2 | 134.7 | 7.1 | 45.3 | 10.6 |
| 1 −1 2 | 4.7429 | 18.69 | 2 | 92.4 | 3.3 | 71.9 | 26.4 |
| 0 1 2 | 4.6273 | 19.17 | 2 | 110.4 | 4.5 | 9.3 | 0.4 |
| 2 0 −1 | 4.4388 | 19.99 | 2 | 300.5 | 30.5 | 18.3 | 1.5 |
| 0 2 1 | 4.3684 | 20.31 | 2 | 275.3 | 24.8 | 30.1 | 4.0 |
| 1 0 −3 | 4.1752 | 21.26 | 2 | 206.9 | 12.7 | 7.4 | 0.2 |
| 1 2 −1 | 4.0467 | 21.95 | 2 | 495.5 | 68.4 | 17.8 | 1.2 |
| 1 1 −3 | 4.0188 | 22.10 | 2 | 153.9 | 6.5 | 11.1 | 0.5 |
| 2 −2 1 | 4.0139 | 22.13 | 2 | 604.4 | 100.0 | 48.9 | 8.8 |
| 1 −3 1 | 3.9980 | 22.22 | 2 | 226.5 | 13.9 | 4.7 | 0.1 |
| 0 0 3 | 3.9819 | 22.31 | 2 | 462.9 | 57.7 | 9.8 | 0.4 |
| 1 2 −2 | 3.9024 | 22.77 | 2 | 152.4 | 6.0 | 56.6 | 11.2 |
| −2 2 2 | 3.7151 | 23.93 | 2 | 610.8 | 86.7 | 66.2 | 13.9 |
| 2 1 −2 | 3.5761 | 24.88 | 2 | 223.1 | 10.7 | 31.7 | 3.0 |
| 0 3 0 | 3.5319 | 25.19 | 2 | 255.6 | 13.6 | 22.0 | 1.4 |
| 2 0 −3 | 3.5313 | 25.20 | 2 | 15.7 | 0.1 | 53.1 | 8.1 |
| 2 −3 1 | 3.5108 | 25.35 | 2 | 60.8 | 0.8 | 60.5 | 10.4 |
| 1 −1 3 | 3.5079 | 25.37 | 2 | 156.3 | 5.0 | 23.8 | 1.6 |
| 1 −2 3 | 3.4701 | 25.65 | 2 | 224.5 | 10.1 | 17.5 | 0.9 |
| −2 1 3 | 3.4677 | 25.67 | 2 | 89.1 | 1.6 | 56.1 | 8.7 |
| 0 2 2 | 3.4671 | 25.67 | 2 | 207.4 | 8.6 | 15.3 | 0.6 |
| −2 3 1 | 3.4543 | 25.77 | 2 | 210.1 | 8.8 | 82.5 | 18.7 |
| 1 2 −3 | 3.4446 | 25.84 | 2 | 61.7 | 0.8 | 45.7 | 5.7 |
| 1 1 2 | 3.4386 | 25.89 | 2 | 153.5 | 4.6 | 42.3 | 4.9 |
| 0 1 3 | 3.3977 | 26.21 | 2 | 169.1 | 5.5 | 15.7 | 0.7 |
| 1 2 1 | 3.2632 | 27.31 | 2 | 179.1 | 5.6 | 67.9 | 11.3 |
| 1 0 3 | 3.2058 | 27.81 | 2 | 141.7 | 3.4 | 63.1 | 9.5 |
| 0 3 −3 | 3.1737 | 28.09 | 2 | 526.6 | 45.9 | 162.7 | 61.7 |
| 1 1 −4 | 3.1713 | 28.11 | 2 | 273.2 | 12.3 | 31.9 | 2.4 |
| 2 −3 2 | 3.1494 | 28.31 | 2 | 347.0 | 19.6 | 26.9 | 1.7 |
| 0 3 1 | 3.1339 | 28.46 | 2 | 197.2 | 6.3 | 49.3 | 5.5 |
| 1 −3 3 | 3.1214 | 28.57 | 2 | 112.0 | 2.0 | 86.5 | 16.9 |
| −3 1 2 | 3.0968 | 28.81 | 2 | 131.1 | 2.7 | 129.5 | 37.3 |
| 3 −1 0 | 3.0655 | 29.11 | 2 | 157.9 | 3.8 | 66.9 | 9.7 |
| −1 3 2 | 3.0490 | 29.27 | 2 | 364.5 | 20.2 | 165.6 | 59.1 |
| −3 2 2 | 3.0168 | 29.59 | 2 | 407.6 | 24.6 | 101.3 | 21.7 |
| 1 3 −2 | 3.0052 | 29.70 | 2 | 103.7 | 1.6 | 77.9 | 12.7 |
| 1 3 −1 | 3.0014 | 29.74 | 2 | 92.3 | 1.2 | 70.4 | 10.4 |
| 2 0 2 | 2.9919 | 29.84 | 2 | 723.1 | 76.2 | 219.4 | 100.0 |
| 2 1 1 | 2.9913 | 29.84 | 2 | 234.5 | 8.0 | 22.2 | 1.0 |
| 1 −4 0 | 2.9411 | 30.37 | 2 | 152.6 | 3.3 | 50.5 | 5.1 |
| 3 −3 0 | 2.9373 | 30.41 | 2 | 310.2 | 13.5 | 134.2 | 36.1 |
| 2 0 −4 | 2.9370 | 30.41 | 2 | 117.5 | 1.9 | 72.5 | 10.6 |
| 1 2 −4 | 2.9246 | 30.54 | 2 | 498.5 | 34.4 | 83.0 | 13.7 |
| 2 −4 0 | 2.9207 | 30.58 | 2 | 335.6 | 15.6 | 111.8 | 24.8 |
| −3 3 1 | 2.9161 | 30.63 | 2 | 197.7 | 5.4 | 38.8 | 3.0 |
| 1 −4 2 | 2.9126 | 30.67 | 2 | 414.9 | 23.6 | 72.9 | 10.5 |
| −1 1 4 | 2.9122 | 30.67 | 2 | 159.4 | 3.5 | 125.4 | 31.0 |
| 3 −2 1 | 2.8933 | 30.88 | 2 | 72.8 | 0.7 | 67.6 | 8.9 |
| −3 1 3 | 2.8372 | 31.51 | 2 | 250.7 | 8.1 | 58.9 | 6.5 |
| 1 3 −3 | 2.8345 | 31.54 | 2 | 218.4 | 6.2 | 50.1 | 4.7 |
| 3 0 0 | 2.7909 | 32.04 | 2 | 351.2 | 15.4 | 7.4 | 0.1 |
| 0 4 −1 | 2.7736 | 32.25 | 2 | 189.7 | 4.4 | 8.4 | 0.1 |
| −2 4 1 | 2.7687 | 32.31 | 2 | 326.6 | 13.1 | 66.3 | 7.9 |
| 1 2 2 | 2.7592 | 32.42 | 2 | 244.0 | 7.3 | 17.2 | 0.5 |
| 3 0 −3 | 2.7571 | 32.45 | 2 | 636.2 | 49.2 | 143.4 | 36.5 |
| 1 −1 4 | 2.7515 | 32.52 | 2 | 59.1 | 0.4 | 50.1 | 4.4 |
| 2 −4 2 | 2.7440 | 32.61 | 2 | 186.1 | 4.2 | 60.3 | 6.4 |
| 0 3 −4 | 2.7350 | 32.72 | 2 | 126.6 | 1.9 | 65.0 | 7.4 |
| 2 −1 3 | 2.7345 | 32.72 | 2 | 150.3 | 2.7 | 50.8 | 4.5 |
| 2 2 0 | 2.7332 | 32.74 | 2 | 152.1 | 2.8 | 56.2 | 5.5 |
| −1 4 1 | 2.7167 | 32.94 | 2 | 419.1 | 20.7 | 102.1 | 18.0 |
| 1 −3 4 | 2.6380 | 33.96 | 2 | 280.6 | 8.7 | 95.5 | 14.9 |
| 2 1 2 | 2.5737 | 34.83 | 2 | 276.7 | 8.0 | 62.6 | 6.1 |
| 1 3 1 | 2.5514 | 35.15 | 2 | 224.6 | 5.2 | 11.9 | 0.2 |
| −1 2 4 | 2.5493 | 35.17 | 2 | 266.3 | 7.2 | 15.3 | 0.4 |
| 3 −4 1 | 2.5415 | 35.29 | 2 | 212.3 | 4.6 | 76.6 | 8.9 |
| 1 0 −5 | 2.5304 | 35.45 | 2 | 328.2 | 10.8 | 88.6 | 11.8 |
| 3 0 −4 | 2.4951 | 35.97 | 2 | 237.0 | 5.5 | 34.0 | 1.7 |
| 1 2 −5 | 2.4727 | 36.30 | 2 | 268.8 | 6.9 | 65.5 | 6.2 |
| 2 −5 1 | 2.4063 | 37.34 | 2 | 290.3 | 7.5 | 6.9 | 0.1 |
| −3 2 4 | 2.4003 | 37.44 | 2 | 43.3 | 0.2 | 65.2 | 5.8 |
| 0 4 −4 | 2.3802 | 37.76 | 2 | 112.1 | 1.1 | 59.4 | 4.7 |
| 2 3 −1 | 2.3700 | 37.93 | 2 | 385.7 | 12.9 | 113.4 | 17.1 |
| −1 1 5 | 2.3623 | 38.06 | 2 | 254.9 | 5.6 | 23.2 | 0.7 |
| 4 −2 0 | 2.3471 | 38.32 | 2 | 370.8 | 11.6 | 4.8 | 0.0 |
| 0 2 4 | 2.3136 | 38.89 | 2 | 250.4 | 5.1 | 17.7 | 0.4 |
| 0 3 3 | 2.3114 | 38.93 | 2 | 156.0 | 2.0 | 74.0 | 7.0 |
| −2 3 4 | 2.2766 | 39.55 | 2 | 267.0 | 5.6 | 44.8 | 2.5 |
| 2 2 −5 | 2.2724 | 39.63 | 2 | 180.8 | 2.6 | 76.8 | 7.3 |
| 1 3 −5 | 2.2706 | 39.66 | 2 | 244.4 | 4.7 | 66.6 | 5.4 |
| 3 2 −2 | 2.2684 | 39.70 | 2 | 323.9 | 8.2 | 44.7 | 2.4 |
| 2 3 −4 | 2.2402 | 40.22 | 2 | 278.4 | 5.9 | 4.4 | 0.0 |
| 0 5 −2 | 2.2257 | 40.50 | 2 | 356.6 | 9.5 | 5.6 | 0.0 |
| −4 4 1 | 2.2034 | 40.93 | 2 | 363.3 | 9.6 | 47.5 | 2.6 |
| 0 4 2 | 2.1842 | 41.30 | 2 | 239.8 | 4.1 | 99.2 | 11.3 |
| 3 1 −5 | 2.1364 | 42.27 | 2 | 345.6 | 8.1 | 85.1 | 7.9 |
| 3 2 0 | 2.1046 | 42.94 | 2 | 58.1 | 0.2 | 68.8 | 5.1 |
| 1 −4 5 | 2.1016 | 43.00 | 2 | 216.7 | 3.1 | 65.0 | 4.5 |
| −3 2 5 | 2.1015 | 43.01 | 2 | 318.6 | 6.6 | 33.9 | 1.2 |
| 2 −3 5 | 2.0246 | 44.73 | 2 | 369.4 | 8.2 | 117.4 | 13.7 |
| 2 −5 4 | 2.0223 | 44.78 | 2 | 280.1 | 4.7 | 3.2 | 0.0 |
| 2 −6 1 | 2.0194 | 44.85 | 2 | 60.5 | 0.2 | 95.0 | 8.9 |
| 4 −4 2 | 2.0070 | 45.14 | 2 | 340.4 | 6.8 | 86.6 | 7.3 |
| 1 3 −6 | 2.0010 | 45.28 | 2 | 291.8 | 5.0 | 60.9 | 3.6 |
| 3 2 −5 | 1.9909 | 45.52 | 2 | 52.5 | 0.2 | 88.0 | 7.5 |
| 1 −6 1 | 1.9706 | 46.02 | 2 | 105.4 | 0.6 | 117.2 | 13.0 |
| 3 3 −3 | 1.9596 | 46.29 | 2 | 334.7 | 6.2 | 62.5 | 3.7 |
| 3 0 −6 | 1.9580 | 46.33 | 2 | 327.3 | 5.9 | 77.0 | 5.5 |
| 3 2 1 | 1.9518 | 46.49 | 2 | 315.7 | 5.5 | 23.0 | 0.5 |
| 0 4 3 | 1.9456 | 46.65 | 2 | 297.0 | 4.8 | 84.6 | 6.6 |
| 1 −1 6 | 1.9042 | 47.72 | 2 | 294.5 | 4.5 | 53.9 | 2.6 |
| 0 5 −5 | 1.9042 | 47.72 | 2 | 313.1 | 5.1 | 31.2 | 0.9 |
| 5 −2 0 | 1.8592 | 48.95 | 2 | 248.1 | 3.0 | 101.6 | 8.8 |
| −4 4 4 | 1.8576 | 49.00 | 2 | 405.6 | 8.0 | 182.4 | 28.3 |
| 2 4 −5 | 1.8478 | 49.28 | 2 | 218.0 | 2.3 | 81.6 | 5.6 |
| 4 −2 3 | 1.8407 | 49.48 | 2 | 406.3 | 7.9 | 67.7 | 3.8 |
| 3 2 −6 | 1.8268 | 49.88 | 2 | 262.6 | 3.2 | 92.7 | 7.1 |
| 4 2 −3 | 1.8254 | 49.92 | 2 | 185.8 | 1.6 | 95.2 | 7.5 |
| 0 2 −7 | 1.7942 | 50.85 | 2 | 109.3 | 0.5 | 77.5 | 4.8 |
| 5 −1 0 | 1.7844 | 51.15 | 2 | 106.1 | 0.5 | 105.3 | 8.8 |
| 3 −3 5 | 1.7742 | 51.47 | 2 | 142.7 | 0.9 | 94.2 | 7.0 |
| 1 3 4 | 1.7605 | 51.90 | 2 | 406.7 | 7.1 | 175.8 | 23.9 |
| 5 0 −1 | 1.7399 | 52.56 | 2 | 479.3 | 9.5 | 132.3 | 13.2 |
| −4 2 6 | 1.7338 | 52.75 | 2 | 214.8 | 1.9 | 112.8 | 9.6 |
| −4 6 2 | 1.7271 | 52.97 | 2 | 73.8 | 0.2 | 80.0 | 4.8 |
| 2 3 −7 | 1.6985 | 53.94 | 2 | 288.4 | 3.3 | 113.8 | 9.4 |
| 5 −3 2 | 1.6960 | 54.03 | 2 | 285.9 | 3.2 | 122.7 | 10.9 |
| 2 −7 3 | 1.6907 | 54.21 | 2 | 396.6 | 6.1 | 106.9 | 8.2 |
| −5 4 4 | 1.6893 | 54.26 | 2 | 388.3 | 5.8 | 89.3 | 5.7 |
| 1 −2 7 | 1.6881 | 54.30 | 2 | 257.9 | 2.6 | 86.4 | 5.4 |
| 1 6 −2 | 1.6836 | 54.46 | 2 | 179.6 | 1.2 | 81.8 | 4.8 |
| 1 1 6 | 1.6784 | 54.64 | 2 | 205.8 | 1.6 | 118.6 | 10.0 |
| 1 −1 7 | 1.6470 | 55.77 | 2 | 184.2 | 1.2 | 85.6 | 5.0 |
| 5 1 −2 | 1.6469 | 55.77 | 2 | 277.8 | 2.8 | 108.7 | 8.1 |
| −4 1 7 | 1.6071 | 57.28 | 2 | 137.6 | 0.6 | 90.8 | 5.4 |
| −4 7 1 | 1.5992 | 57.59 | 2 | 197.0 | 1.3 | 88.4 | 5.1 |
| −6 4 2 | 1.5886 | 58.01 | 2 | 286.0 | 2.7 | 129.0 | 10.8 |
| −3 7 2 | 1.5711 | 58.72 | 2 | 181.9 | 1.1 | 84.5 | 4.5 |
| −2 4 6 | 1.5678 | 58.85 | 2 | 218.9 | 1.5 | 147.0 | 13.7 |
| −6 2 4 | 1.5484 | 59.67 | 2 | 112.4 | 0.4 | 86.3 | 4.6 |
| 5 −7 0 | 1.5200 | 60.90 | 2 | 230.7 | 1.6 | 89.4 | 4.8 |
| 4 0 4 | 1.4960 | 61.98 | 2 | 216.3 | 1.3 | 95.6 | 5.4 |
| 1 7 −3 | 1.4691 | 63.25 | 2 | 316.1 | 2.7 | 88.6 | 4.5 |
| −2 1 9 | 1.3645 | 68.74 | 2 | 195.3 | 0.9 | 108.3 | 5.9 |

### Limits

As a test, six supercells were drawn from the harmonic phonons' own distribution of displacements, with zero-point motion. This is the rms force that the harmonic constants miss in them, as a share of the whole, at the first of 100, 300 and 600 K where it passes 40%. A large share need not shift an element's mean frequency much.

| T (K) | All atoms of S15 | Cl | K | Zn | Cs | Au | Tl |
| --- | --- | --- | --- | --- | --- | --- | --- |
| 300 | 41% | 42% | 62% | 35% | 44% | 39% | 52% |

Texture, absorption, anomalous scattering and diffuse scattering are left out. In S15 41% of the rms force at 300 K isn't harmonic, so its values at that temperature and above are rough. No separate long-range electric term is added to the phonons, so the splitting of longitudinal from transverse optical modes is missing at Γ and rough near it.

## Local structure and the atoms' vibrations of polymorph S15

The phonons here are calculated in the learned interatomic potential that was used for the structure search.

Total scattering and X-ray absorption fine structure see distances between atoms, blurred by vibration. Neighbours tend to move together, so the blur is less than their separate motions would give. For two atoms joined by the unit vector d, the mean square relative displacement is σ² = d·U₁·d + d·U₂·d − 2⟨(d·u₁)(d·u₂)⟩, where U is an atom's own mean square displacement and the last term is summed over all the phonons with their phases.

### Polymorph S15

The phonons are the learned potential's, from a supercell of 210 atoms and a mesh of 8×8×6 wave vectors. Distances are those of its static structure, with no thermal expansion.

#### Near contacts

Each row is a set of contacts that symmetry makes equal, in the first shell of its two elements. Two elements are listed if their shortest distance is within 1.25 times the larger of their nearest-neighbour distances. A shell ends at the widest gap in their distances that begins within 1.35 times the shortest. σ² is in Å². The last column is the share of the two atoms' separate motion at 300 K that their moving together removes.

| Pair | Length (Å) | In the primitive cell | σ² at 20 K | σ² at 100 K | σ² at 200 K | σ² at 300 K | σ² at 450 K | σ² at 600 K | Correlation |
| --- | --- | --- | --- | --- | --- | --- | --- | --- | --- |
| K–Cl | 3.113 | 1 | 0.0070 | 0.0100 | 0.0171 | 0.0247 | 0.0365 | 0.0484 | 70% |
| K–Cl | 3.128 | 1 | 0.0074 | 0.0112 | 0.0193 | 0.0280 | 0.0414 | 0.0549 | 73% |
| K–Cl | 3.243 | 1 | 0.0089 | 0.0161 | 0.0291 | 0.0428 | 0.0636 | 0.0845 | 46% |
| K–Cl | 3.251 | 1 | 0.0097 | 0.0173 | 0.0316 | 0.0465 | 0.0691 | 0.0919 | 57% |
| K–Cl | 3.327 | 1 | 0.0116 | 0.0267 | 0.0503 | 0.0745 | 0.1112 | 0.1480 | 48% |
| K–Cl | 3.447 | 1 | 0.0103 | 0.0257 | 0.0486 | 0.0720 | 0.1075 | 0.1430 | 30% |
| K–Cl | 3.530 | 1 | 0.0171 | 0.0489 | 0.0947 | 0.1412 | 0.2112 | 0.2813 | −1% |
| Zn–Cl | 2.193 | 1 | 0.0021 | 0.0022 | 0.0026 | 0.0032 | 0.0044 | 0.0057 | 95% |
| Zn–Cl | 2.194 | 1 | 0.0021 | 0.0022 | 0.0026 | 0.0033 | 0.0044 | 0.0057 | 95% |
| Zn–Cl | 2.230 | 1 | 0.0023 | 0.0024 | 0.0030 | 0.0038 | 0.0052 | 0.0067 | 93% |
| Zn–Cl | 2.233 | 1 | 0.0023 | 0.0024 | 0.0030 | 0.0038 | 0.0053 | 0.0068 | 93% |
| Zn–Cl | 2.238 | 1 | 0.0024 | 0.0025 | 0.0031 | 0.0040 | 0.0055 | 0.0071 | 92% |
| Zn–Cl | 2.239 | 1 | 0.0024 | 0.0025 | 0.0031 | 0.0040 | 0.0055 | 0.0071 | 93% |
| Zn–Cl | 2.243 | 1 | 0.0024 | 0.0025 | 0.0031 | 0.0041 | 0.0056 | 0.0073 | 93% |
| Zn–Cl | 2.244 | 1 | 0.0024 | 0.0025 | 0.0031 | 0.0040 | 0.0055 | 0.0071 | 92% |
| Zn–Cl | 2.249 | 1 | 0.0024 | 0.0025 | 0.0032 | 0.0041 | 0.0057 | 0.0073 | 91% |
| Zn–Cl | 2.250 | 1 | 0.0024 | 0.0026 | 0.0032 | 0.0041 | 0.0058 | 0.0074 | 91% |
| Zn–Cl | 2.267 | 1 | 0.0025 | 0.0027 | 0.0034 | 0.0045 | 0.0062 | 0.0081 | 92% |
| Zn–Cl | 2.268 | 1 | 0.0025 | 0.0027 | 0.0034 | 0.0045 | 0.0063 | 0.0082 | 92% |
| Zn–Cl | 2.272 | 1 | 0.0026 | 0.0027 | 0.0035 | 0.0046 | 0.0064 | 0.0084 | 92% |
| Zn–Cl | 2.281 | 1 | 0.0026 | 0.0029 | 0.0037 | 0.0049 | 0.0069 | 0.0090 | 91% |
| Zn–Cl | 2.288 | 1 | 0.0027 | 0.0029 | 0.0038 | 0.0050 | 0.0071 | 0.0092 | 90% |
| Zn–Cl | 2.294 | 1 | 0.0027 | 0.0028 | 0.0037 | 0.0049 | 0.0069 | 0.0089 | 92% |
| Zn–Cl | 2.294 | 1 | 0.0027 | 0.0029 | 0.0037 | 0.0049 | 0.0069 | 0.0090 | 92% |
| Zn–Cl | 2.295 | 1 | 0.0027 | 0.0030 | 0.0039 | 0.0052 | 0.0073 | 0.0095 | 90% |
| Zn–Cl | 2.310 | 1 | 0.0028 | 0.0031 | 0.0041 | 0.0054 | 0.0077 | 0.0100 | 93% |
| Zn–Cl | 2.314 | 1 | 0.0028 | 0.0031 | 0.0041 | 0.0055 | 0.0078 | 0.0102 | 93% |
| Zn–Cl | 2.319 | 1 | 0.0029 | 0.0031 | 0.0042 | 0.0056 | 0.0079 | 0.0104 | 92% |
| Zn–Cl | 2.325 | 1 | 0.0029 | 0.0032 | 0.0043 | 0.0058 | 0.0082 | 0.0107 | 91% |
| Zn–Cl | 2.356 | 1 | 0.0031 | 0.0035 | 0.0050 | 0.0067 | 0.0097 | 0.0126 | 89% |
| Zn–Cl | 2.387 | 1 | 0.0034 | 0.0040 | 0.0058 | 0.0080 | 0.0115 | 0.0151 | 89% |
| Cs–Cl | 3.361 | 1 | 0.0043 | 0.0078 | 0.0137 | 0.0200 | 0.0295 | 0.0392 | 65% |
| Cs–Cl | 3.365 | 1 | 0.0043 | 0.0078 | 0.0137 | 0.0200 | 0.0296 | 0.0393 | 64% |
| Cs–Cl | 3.383 | 1 | 0.0052 | 0.0083 | 0.0146 | 0.0213 | 0.0315 | 0.0418 | 67% |
| Cs–Cl | 3.394 | 1 | 0.0053 | 0.0085 | 0.0150 | 0.0219 | 0.0325 | 0.0431 | 67% |
| Cs–Cl | 3.408 | 1 | 0.0052 | 0.0086 | 0.0153 | 0.0223 | 0.0330 | 0.0439 | 66% |
| Cs–Cl | 3.413 | 1 | 0.0052 | 0.0085 | 0.0150 | 0.0219 | 0.0325 | 0.0431 | 64% |
| Cs–Cl | 3.437 | 1 | 0.0056 | 0.0094 | 0.0168 | 0.0247 | 0.0366 | 0.0486 | 63% |
| Cs–Cl | 3.438 | 1 | 0.0049 | 0.0096 | 0.0175 | 0.0256 | 0.0380 | 0.0505 | 53% |
| Cs–Cl | 3.441 | 1 | 0.0051 | 0.0100 | 0.0182 | 0.0268 | 0.0398 | 0.0528 | 54% |
| Cs–Cl | 3.444 | 1 | 0.0057 | 0.0096 | 0.0172 | 0.0253 | 0.0375 | 0.0498 | 63% |
| Cs–Cl | 3.461 | 1 | 0.0051 | 0.0101 | 0.0183 | 0.0269 | 0.0400 | 0.0531 | 51% |
| Cs–Cl | 3.464 | 1 | 0.0050 | 0.0096 | 0.0173 | 0.0254 | 0.0378 | 0.0502 | 60% |
| Cs–Cl | 3.479 | 1 | 0.0054 | 0.0114 | 0.0209 | 0.0307 | 0.0457 | 0.0608 | 49% |
| Cs–Cl | 3.484 | 1 | 0.0052 | 0.0106 | 0.0194 | 0.0286 | 0.0425 | 0.0565 | 50% |
| Cs–Cl | 3.496 | 1 | 0.0056 | 0.0120 | 0.0222 | 0.0328 | 0.0488 | 0.0648 | 47% |
| Cs–Cl | 3.496 | 1 | 0.0059 | 0.0124 | 0.0228 | 0.0336 | 0.0501 | 0.0666 | 61% |
| Cs–Cl | 3.506 | 1 | 0.0052 | 0.0111 | 0.0203 | 0.0299 | 0.0444 | 0.0591 | 55% |
| Cs–Cl | 3.515 | 1 | 0.0054 | 0.0112 | 0.0205 | 0.0302 | 0.0449 | 0.0596 | 56% |
| Cs–Cl | 3.521 | 1 | 0.0065 | 0.0124 | 0.0227 | 0.0335 | 0.0499 | 0.0663 | 55% |
| Cs–Cl | 3.526 | 1 | 0.0054 | 0.0116 | 0.0214 | 0.0316 | 0.0470 | 0.0624 | 56% |
| Cs–Cl | 3.526 | 1 | 0.0062 | 0.0135 | 0.0251 | 0.0370 | 0.0551 | 0.0733 | 56% |
| Cs–Cl | 3.526 | 1 | 0.0067 | 0.0133 | 0.0246 | 0.0363 | 0.0540 | 0.0718 | 56% |
| Cs–Cl | 3.533 | 1 | 0.0067 | 0.0128 | 0.0236 | 0.0348 | 0.0518 | 0.0688 | 50% |
| Cs–Cl | 3.536 | 1 | 0.0059 | 0.0130 | 0.0242 | 0.0357 | 0.0531 | 0.0707 | 49% |
| Cs–Cl | 3.550 | 1 | 0.0059 | 0.0130 | 0.0241 | 0.0356 | 0.0529 | 0.0704 | 48% |
| Cs–Cl | 3.554 | 1 | 0.0060 | 0.0135 | 0.0251 | 0.0370 | 0.0552 | 0.0734 | 40% |
| Cs–Cl | 3.554 | 1 | 0.0072 | 0.0145 | 0.0269 | 0.0398 | 0.0593 | 0.0789 | 53% |
| Cs–Cl | 3.568 | 1 | 0.0072 | 0.0146 | 0.0272 | 0.0403 | 0.0600 | 0.0798 | 51% |
| Cs–Cl | 3.571 | 1 | 0.0068 | 0.0133 | 0.0246 | 0.0362 | 0.0540 | 0.0718 | 46% |
| Cs–Cl | 3.575 | 1 | 0.0072 | 0.0149 | 0.0276 | 0.0409 | 0.0609 | 0.0810 | 45% |
| Cs–Cl | 3.582 | 1 | 0.0083 | 0.0190 | 0.0360 | 0.0534 | 0.0797 | 0.1060 | 56% |
| Cs–Cl | 3.586 | 1 | 0.0072 | 0.0154 | 0.0286 | 0.0424 | 0.0632 | 0.0840 | 43% |
| Cs–Cl | 3.588 | 1 | 0.0074 | 0.0152 | 0.0283 | 0.0418 | 0.0623 | 0.0829 | 46% |
| Cs–Cl | 3.599 | 1 | 0.0075 | 0.0157 | 0.0293 | 0.0434 | 0.0647 | 0.0861 | 40% |
| Cs–Cl | 3.603 | 1 | 0.0074 | 0.0160 | 0.0299 | 0.0443 | 0.0660 | 0.0878 | 43% |
| Cs–Cl | 3.608 | 1 | 0.0078 | 0.0171 | 0.0322 | 0.0477 | 0.0711 | 0.0947 | 49% |
| Cs–Cl | 3.611 | 1 | 0.0067 | 0.0163 | 0.0308 | 0.0456 | 0.0680 | 0.0904 | 32% |
| Cs–Cl | 3.612 | 1 | 0.0080 | 0.0178 | 0.0334 | 0.0496 | 0.0739 | 0.0984 | 40% |
| Cs–Cl | 3.612 | 1 | 0.0079 | 0.0176 | 0.0331 | 0.0490 | 0.0731 | 0.0973 | 42% |
| Cs–Cl | 3.614 | 1 | 0.0075 | 0.0158 | 0.0295 | 0.0437 | 0.0651 | 0.0866 | 43% |
| Cs–Cl | 3.616 | 1 | 0.0077 | 0.0166 | 0.0310 | 0.0460 | 0.0686 | 0.0912 | 41% |
| Cs–Cl | 3.618 | 1 | 0.0081 | 0.0184 | 0.0347 | 0.0515 | 0.0769 | 0.1023 | 45% |
| Cs–Cl | 3.625 | 1 | 0.0082 | 0.0183 | 0.0346 | 0.0513 | 0.0765 | 0.1018 | 42% |
| Cs–Cl | 3.628 | 1 | 0.0078 | 0.0169 | 0.0317 | 0.0469 | 0.0700 | 0.0931 | 36% |
| Cs–Cl | 3.657 | 1 | 0.0081 | 0.0182 | 0.0342 | 0.0508 | 0.0758 | 0.1008 | 35% |
| Cs–Cl | 3.678 | 1 | 0.0076 | 0.0175 | 0.0331 | 0.0490 | 0.0731 | 0.0973 | 50% |
| Cs–Cl | 3.706 | 1 | 0.0073 | 0.0188 | 0.0357 | 0.0529 | 0.0790 | 0.1051 | 31% |
| Cs–Cl | 3.708 | 1 | 0.0083 | 0.0200 | 0.0380 | 0.0564 | 0.0842 | 0.1121 | 48% |
| Cs–Cl | 3.737 | 1 | 0.0077 | 0.0207 | 0.0395 | 0.0587 | 0.0877 | 0.1167 | 28% |
| Cs–Cl | 3.762 | 1 | 0.0106 | 0.0295 | 0.0569 | 0.0847 | 0.1267 | 0.1687 | 27% |
| Cs–Cl | 3.842 | 1 | 0.0088 | 0.0242 | 0.0464 | 0.0691 | 0.1032 | 0.1374 | 27% |
| Cs–Cl | 3.848 | 1 | 0.0091 | 0.0258 | 0.0497 | 0.0739 | 0.1105 | 0.1472 | 28% |
| Cs–Cl | 3.973 | 1 | 0.0089 | 0.0277 | 0.0536 | 0.0798 | 0.1193 | 0.1589 | 9% |
| Cs–Cl | 4.045 | 1 | 0.0095 | 0.0299 | 0.0580 | 0.0865 | 0.1293 | 0.1722 | 7% |
| Cs–Cl | 4.067 | 1 | 0.0088 | 0.0297 | 0.0576 | 0.0859 | 0.1284 | 0.1710 | 9% |
| Cs–Cl | 4.110 | 1 | 0.0087 | 0.0287 | 0.0557 | 0.0830 | 0.1241 | 0.1653 | 7% |
| Au–Cl | 2.284 | 1 | 0.0017 | 0.0018 | 0.0022 | 0.0028 | 0.0038 | 0.0049 | 98% |
| Au–Cl | 2.287 | 1 | 0.0018 | 0.0018 | 0.0022 | 0.0028 | 0.0039 | 0.0050 | 98% |
| Au–Cl | 2.288 | 1 | 0.0018 | 0.0019 | 0.0023 | 0.0029 | 0.0040 | 0.0052 | 98% |
| Au–Cl | 2.293 | 1 | 0.0018 | 0.0019 | 0.0023 | 0.0029 | 0.0041 | 0.0053 | 98% |
| Au–Cl | 2.298 | 1 | 0.0018 | 0.0019 | 0.0024 | 0.0030 | 0.0042 | 0.0054 | 98% |
| Au–Cl | 2.298 | 1 | 0.0018 | 0.0019 | 0.0024 | 0.0031 | 0.0042 | 0.0055 | 98% |
| Au–Cl | 2.300 | 1 | 0.0018 | 0.0019 | 0.0023 | 0.0030 | 0.0041 | 0.0054 | 97% |
| Au–Cl | 2.301 | 1 | 0.0018 | 0.0019 | 0.0023 | 0.0030 | 0.0042 | 0.0054 | 98% |
| Tl–Cl | 3.048 | 1 | 0.0053 | 0.0093 | 0.0168 | 0.0247 | 0.0366 | 0.0486 | 75% |
| Tl–Cl | 3.086 | 1 | 0.0057 | 0.0109 | 0.0200 | 0.0294 | 0.0438 | 0.0582 | 65% |
| Tl–Cl | 3.156 | 1 | 0.0067 | 0.0138 | 0.0257 | 0.0380 | 0.0567 | 0.0754 | 58% |
| Tl–Cl | 3.346 | 1 | 0.0083 | 0.0212 | 0.0405 | 0.0601 | 0.0898 | 0.1196 | 32% |
| Tl–Cl | 3.501 | 1 | 0.0113 | 0.0344 | 0.0669 | 0.0998 | 0.1493 | 0.1989 | 12% |
| Tl–Cl | 3.651 | 1 | 0.0142 | 0.0486 | 0.0952 | 0.1422 | 0.2130 | 0.2838 | 5% |
| Tl–Cl | 3.661 | 1 | 0.0072 | 0.0219 | 0.0422 | 0.0628 | 0.0939 | 0.1250 | 35% |
| Tl–Cl | 3.816 | 1 | 0.0121 | 0.0406 | 0.0794 | 0.1185 | 0.1775 | 0.2364 | 16% |
| Cs–Zn | 3.888 | 1 | 0.0048 | 0.0109 | 0.0205 | 0.0304 | 0.0453 | 0.0603 | 62% |
| Cs–Zn | 3.904 | 1 | 0.0051 | 0.0123 | 0.0233 | 0.0345 | 0.0516 | 0.0686 | 51% |
| Cs–Zn | 3.930 | 1 | 0.0042 | 0.0089 | 0.0166 | 0.0245 | 0.0364 | 0.0485 | 58% |
| Cs–Zn | 3.934 | 1 | 0.0043 | 0.0092 | 0.0171 | 0.0252 | 0.0376 | 0.0500 | 57% |
| Cs–Zn | 4.187 | 1 | 0.0047 | 0.0109 | 0.0205 | 0.0304 | 0.0453 | 0.0603 | 52% |
| Cs–Zn | 4.198 | 1 | 0.0048 | 0.0111 | 0.0210 | 0.0311 | 0.0465 | 0.0618 | 51% |
| Cs–Zn | 4.328 | 1 | 0.0050 | 0.0122 | 0.0232 | 0.0344 | 0.0513 | 0.0683 | 40% |
| Cs–Zn | 4.330 | 1 | 0.0051 | 0.0123 | 0.0232 | 0.0345 | 0.0515 | 0.0685 | 41% |
| Cs–Zn | 4.356 | 1 | 0.0050 | 0.0122 | 0.0231 | 0.0342 | 0.0511 | 0.0680 | 47% |
| Cs–Zn | 4.378 | 1 | 0.0051 | 0.0125 | 0.0238 | 0.0353 | 0.0526 | 0.0701 | 46% |
| Cs–Zn | 4.379 | 1 | 0.0052 | 0.0128 | 0.0243 | 0.0361 | 0.0539 | 0.0717 | 39% |
| Cs–Zn | 4.388 | 1 | 0.0051 | 0.0122 | 0.0232 | 0.0345 | 0.0514 | 0.0685 | 42% |
| Cs–Zn | 4.457 | 1 | 0.0056 | 0.0148 | 0.0283 | 0.0421 | 0.0629 | 0.0837 | 40% |
| Cs–Zn | 4.496 | 1 | 0.0056 | 0.0151 | 0.0290 | 0.0431 | 0.0643 | 0.0857 | 39% |
| Cs–Zn | 4.511 | 1 | 0.0054 | 0.0139 | 0.0266 | 0.0395 | 0.0589 | 0.0785 | 39% |
| Cs–Zn | 4.524 | 1 | 0.0053 | 0.0138 | 0.0264 | 0.0392 | 0.0586 | 0.0780 | 37% |
| Cs–Au | 4.167 | 1 | 0.0051 | 0.0159 | 0.0310 | 0.0463 | 0.0694 | 0.0924 | 34% |
| Cs–Au | 4.231 | 1 | 0.0066 | 0.0228 | 0.0448 | 0.0671 | 0.1004 | 0.1339 | 37% |
| Cs–Au | 4.272 | 1 | 0.0052 | 0.0167 | 0.0326 | 0.0487 | 0.0729 | 0.0971 | 33% |
| Cs–Au | 4.279 | 1 | 0.0066 | 0.0230 | 0.0453 | 0.0677 | 0.1014 | 0.1351 | 37% |
| Cs–Au | 4.662 | 1 | 0.0067 | 0.0233 | 0.0459 | 0.0687 | 0.1029 | 0.1372 | 20% |
| Cs–Au | 4.705 | 1 | 0.0067 | 0.0233 | 0.0458 | 0.0685 | 0.1026 | 0.1367 | 20% |
| Cs–Au | 4.714 | 1 | 0.0058 | 0.0195 | 0.0382 | 0.0571 | 0.0854 | 0.1139 | 32% |
| Cs–Au | 4.811 | 1 | 0.0057 | 0.0193 | 0.0378 | 0.0566 | 0.0847 | 0.1129 | 38% |
| Cs–Au | 5.153 | 1 | 0.0064 | 0.0219 | 0.0431 | 0.0645 | 0.0966 | 0.1287 | 16% |
| Cs–Au | 5.235 | 1 | 0.0065 | 0.0225 | 0.0442 | 0.0661 | 0.0990 | 0.1320 | 16% |
| Cs–Au | 5.355 | 1 | 0.0084 | 0.0320 | 0.0633 | 0.0947 | 0.1419 | 0.1892 | 7% |
| Cs–Au | 5.390 | 1 | 0.0060 | 0.0201 | 0.0393 | 0.0588 | 0.0881 | 0.1174 | 22% |
| Cs–Au | 5.405 | 1 | 0.0075 | 0.0275 | 0.0542 | 0.0812 | 0.1216 | 0.1621 | 11% |
| Cs–Au | 5.437 | 1 | 0.0058 | 0.0188 | 0.0369 | 0.0552 | 0.0826 | 0.1101 | 23% |

Where a shell is narrow, a measurement sees its thermal σ² and the static variance of its lengths added together. By kind, and split at any gap of over 0.2 Å, these are:

| Pair | Contacts in the primitive cell | Mean length (Å) | Static variance (Å²) | Thermal σ² at 20 K (Å²) | At 300 K | Range of lengths (Å) | Range of σ² at 300 K |
| --- | --- | --- | --- | --- | --- | --- | --- |
| K–Cl | 7 | 3.291 | 0.0207 | 0.0103 | 0.0614 | 3.113 to 3.530 | 0.0247 to 0.1412 |
| Zn–Cl | 24 | 2.274 | 0.0021 | 0.0026 | 0.0047 | 2.193 to 2.387 | 0.0032 to 0.0080 |
| Cs–Cl | 56 | 3.592 | 0.0274 | 0.0068 | 0.0427 | 3.361 to 4.110 | 0.0200 to 0.0865 |
| Au–Cl | 8 | 2.294 | 0.0000 | 0.0018 | 0.0029 | 2.284 to 2.301 | 0.0028 to 0.0031 |
| Tl–Cl | 8 | 3.408 | 0.0749 | 0.0089 | 0.0720 | 3.048 to 3.816 | 0.0247 to 0.1422 |
| Cs–Zn from 3.89 Å | 4 | 3.914 | 0.0004 | 0.0046 | 0.0287 | 3.888 to 3.934 | 0.0245 to 0.0345 |
| Cs–Zn from 4.19 Å | 12 | 4.378 | 0.0111 | 0.0052 | 0.0362 | 4.187 to 4.524 | 0.0304 to 0.0431 |
| Cs–Au from 4.17 Å | 4 | 4.237 | 0.0020 | 0.0059 | 0.0574 | 4.167 to 4.279 | 0.0463 to 0.0677 |
| Cs–Au from 4.66 Å | 4 | 4.723 | 0.0030 | 0.0062 | 0.0627 | 4.662 to 4.811 | 0.0566 to 0.0687 |
| Cs–Au from 5.15 Å | 6 | 5.329 | 0.0103 | 0.0068 | 0.0701 | 5.153 to 5.437 | 0.0552 to 0.0947 |

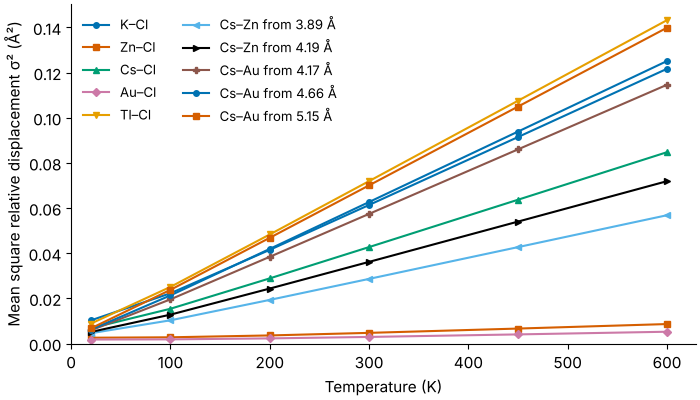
The mean σ² of each kind of near contact in S15. A stiff bond has a small value that rises slowly.

#### Pair distribution

Every pair within 13.5 Å adds a Gaussian of variance σ² at its distance. With ρᵢⱼ(r) the pairs of two elements per Å and per atom, each counted from both of its atoms, ρ the atoms per Å³ and w an element's weight, G(r) = Σ wᵢ·wⱼ·ρᵢⱼ(r)/(⟨w⟩²·r) − 4πr·ρ. Here ρ = 1/29.501. For X-rays w is taken as the atomic number, and for neutrons it is the natural element's scattering length in pymatgen's table. At 300 K, in 1/Å²:

| r (Å) | X-rays | neutrons |
| --- | --- | --- |
| 1.20 | −0.51 | −0.51 |
| 1.30 | −0.55 | −0.55 |
| 1.40 | −0.60 | −0.60 |
| 1.50 | −0.64 | −0.64 |
| 1.60 | −0.68 | −0.68 |
| 1.70 | −0.72 | −0.72 |
| 1.80 | −0.77 | −0.77 |
| 1.90 | −0.81 | −0.81 |
| 2.00 | −0.85 | −0.85 |
| 2.10 | −0.78 | −0.71 |
| 2.20 | 0.39 | 0.93 |
| 2.30 | 1.73 | 2.20 |
| 2.40 | −0.45 | −0.27 |
| 2.50 | −1.02 | −0.99 |
| 2.60 | −1.10 | −1.10 |
| 2.70 | −1.12 | −1.12 |
| 2.80 | −1.12 | −1.12 |
| 2.90 | −1.06 | −1.06 |
| 3.00 | −0.93 | −0.94 |
| 3.10 | −0.72 | −0.74 |
| 3.20 | −0.34 | −0.38 |
| 3.30 | 0.26 | 0.20 |
| 3.40 | 0.93 | 0.98 |
| 3.50 | 1.38 | 1.79 |
| 3.60 | 1.45 | 2.38 |
| 3.70 | 1.19 | 2.39 |
| 3.80 | 0.82 | 1.77 |
| 3.90 | 0.50 | 0.95 |
| 4.00 | 0.30 | 0.32 |
| 4.10 | 0.19 | −0.02 |
| 4.20 | 0.17 | −0.18 |
| 4.30 | 0.18 | −0.26 |
| 4.40 | 0.17 | −0.32 |
| 4.50 | 0.15 | −0.24 |
| 4.60 | 0.11 | −0.18 |
| 4.70 | −0.04 | −0.49 |
| 4.80 | −0.19 | −0.67 |
| 4.90 | −0.32 | −0.77 |
| 5.00 | −0.42 | −0.84 |
| 5.10 | −0.45 | −0.86 |
| 5.20 | −0.37 | −0.80 |
| 5.30 | −0.17 | −0.67 |
| 5.40 | 0.10 | −0.49 |
| 5.50 | 0.33 | −0.33 |
| 5.60 | 0.39 | −0.26 |
| 5.70 | 0.27 | −0.24 |
| 5.80 | 0.06 | −0.19 |
| 5.90 | −0.11 | −0.07 |
| 6.00 | −0.18 | 0.13 |
| 6.10 | −0.15 | 0.36 |
| 6.20 | −0.07 | 0.53 |
| 6.30 | 0.02 | 0.61 |
| 6.40 | 0.08 | 0.61 |
| 6.50 | 0.13 | 0.57 |
| 6.60 | 0.15 | 0.54 |
| 6.70 | 0.14 | 0.51 |
| 6.80 | 0.11 | 0.50 |
| 6.90 | 0.06 | 0.50 |
| 7.00 | −0.01 | 0.49 |
| 7.10 | −0.09 | 0.47 |
| 7.20 | −0.19 | 0.41 |
| 7.30 | −0.29 | 0.28 |
| 7.40 | −0.38 | 0.10 |
| 7.50 | −0.43 | −0.08 |
| 7.60 | −0.48 | −0.26 |
| 7.70 | −0.52 | −0.41 |
| 7.80 | −0.55 | −0.53 |
| 7.90 | −0.56 | −0.61 |
| 8.00 | −0.53 | −0.63 |

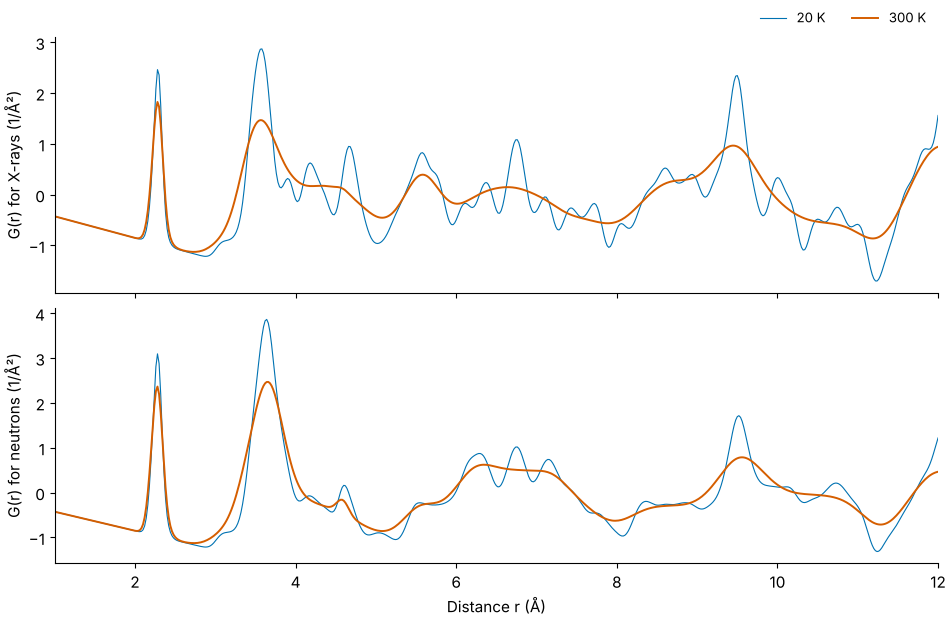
The reduced pair distribution function of S15 at 20 and 300 K, weighted for X-rays and for neutrons. The peaks' widths come from harmonic vibration alone, with no instrument's blur.

#### Kinetic energies and isotopes

An atom's kinetic energy K is half of its share of every mode's energy, and its mean force constant is its mass times its mean square angular frequency. K exceeds the classical 3kT/2 by an amount that, when hot, goes as the force constant over the mass, so among one element's sites the stiffest draws the heavy isotopes most. Modes too soft to count elsewhere are given their classical energy here. For a nominal isotope one unit heavier than the element's mean mass m, whether or not it has one, ln β = (K/kT − 3/2)/(m + 1), to first order in the mass. For the first site below at 300 K that is (40.948/25.852 − 1.5)/(35.45 + 1) = 2.30×10⁻³. Between two phases at equilibrium the difference of their 1000 ln β is the vibrational part of the fractionation, per thousand. In the heaviest elements the nucleus's size matters more.

| Element | Atoms | Nearest neighbour (Å) | K at 20 K (meV) | K at 300 K | K at 600 K | Force constant (N/m) | 1000 ln β at 300 K | At 600 K |
| --- | --- | --- | --- | --- | --- | --- | --- | --- |
| Cl | 1 | 2.272 | 13.791 | 40.948 | 78.661 | 63 | 2.30 | 0.59 |
| Cl | 1 | 2.287 | 18.047 | 42.438 | 79.431 | 106 | 3.88 | 0.99 |
| Cl | 1 | 2.294 | 18.720 | 42.509 | 79.466 | 108 | 3.96 | 1.01 |
| Cl | 1 | 2.300 | 17.925 | 42.261 | 79.336 | 101 | 3.70 | 0.94 |
| Cl | 1 | 2.249 | 13.932 | 41.002 | 78.690 | 64 | 2.36 | 0.60 |
| Cl | 1 | 2.193 | 15.147 | 41.443 | 78.922 | 77 | 2.83 | 0.72 |
| Cl | 1 | 2.288 | 17.582 | 42.217 | 79.316 | 100 | 3.65 | 0.93 |
| Cl | 1 | 2.194 | 15.266 | 41.465 | 78.933 | 78 | 2.85 | 0.73 |
| Cl | 1 | 2.230 | 13.282 | 41.035 | 78.711 | 65 | 2.40 | 0.61 |
| Cl | 1 | 2.233 | 13.270 | 41.016 | 78.701 | 65 | 2.38 | 0.61 |
| Cl | 1 | 2.268 | 13.778 | 40.923 | 78.648 | 62 | 2.28 | 0.58 |
| Cl | 1 | 2.250 | 13.400 | 40.983 | 78.682 | 64 | 2.34 | 0.60 |
| Cl | 1 | 2.238 | 13.691 | 41.075 | 78.730 | 66 | 2.44 | 0.62 |
| Cl | 1 | 2.243 | 13.569 | 40.956 | 78.667 | 63 | 2.31 | 0.59 |
| Cl | 1 | 2.288 | 13.565 | 40.839 | 78.604 | 59 | 2.19 | 0.56 |
| Cl | 1 | 2.295 | 13.481 | 40.794 | 78.580 | 58 | 2.14 | 0.54 |
| Cl | 1 | 2.301 | 17.967 | 42.243 | 79.327 | 100 | 3.68 | 0.94 |
| Cl | 1 | 2.281 | 13.901 | 40.925 | 78.649 | 62 | 2.28 | 0.58 |
| Cl | 1 | 2.239 | 13.458 | 40.961 | 78.671 | 63 | 2.32 | 0.59 |
| Cl | 1 | 2.244 | 14.163 | 41.060 | 78.720 | 66 | 2.42 | 0.62 |
| Cl | 1 | 2.284 | 18.046 | 42.444 | 79.434 | 106 | 3.89 | 1.00 |
| Cl | 1 | 2.267 | 14.009 | 40.968 | 78.671 | 63 | 2.32 | 0.59 |
| Cl | 1 | 2.293 | 18.789 | 42.560 | 79.493 | 110 | 4.01 | 1.03 |
| Cl | 1 | 2.298 | 17.158 | 41.980 | 79.191 | 93 | 3.40 | 0.87 |
| K | 1 | 3.113 | 8.468 | 39.471 | 77.904 | 22 | 0.67 | 0.17 |
| Zn | 1 | 2.193 | 14.249 | 41.273 | 78.833 | 133 | 1.45 | 0.37 |
| Zn | 1 | 2.249 | 14.826 | 41.356 | 78.872 | 137 | 1.50 | 0.38 |
| Zn | 1 | 2.233 | 14.849 | 41.410 | 78.902 | 141 | 1.53 | 0.39 |
| Zn | 1 | 2.230 | 14.807 | 41.418 | 78.907 | 141 | 1.54 | 0.39 |
| Zn | 1 | 2.244 | 14.852 | 41.368 | 78.878 | 138 | 1.51 | 0.39 |
| Zn | 1 | 2.194 | 14.196 | 41.253 | 78.822 | 132 | 1.44 | 0.37 |
| Cs | 1 | 3.394 | 5.552 | 39.059 | 77.697 | 30 | 0.08 | 0.02 |
| Cs | 1 | 3.479 | 5.172 | 39.008 | 77.671 | 24 | 0.07 | 0.02 |
| Cs | 1 | 3.365 | 5.388 | 39.038 | 77.686 | 27 | 0.08 | 0.02 |
| Cs | 1 | 3.361 | 5.376 | 39.037 | 77.686 | 27 | 0.07 | 0.02 |
| Cs | 1 | 3.496 | 5.089 | 38.999 | 77.667 | 23 | 0.06 | 0.02 |
| Cs | 1 | 3.383 | 5.585 | 39.063 | 77.699 | 30 | 0.08 | 0.02 |
| Au | 1 | 2.284 | 6.687 | 39.583 | 77.969 | 130 | 0.16 | 0.04 |
| Au | 1 | 2.288 | 6.648 | 39.570 | 77.962 | 128 | 0.15 | 0.04 |
| Au | 1 | 2.298 | 6.593 | 39.545 | 77.949 | 124 | 0.15 | 0.04 |
| Au | 1 | 2.287 | 6.684 | 39.578 | 77.966 | 129 | 0.16 | 0.04 |
| Tl | 1 | 3.048 | 4.180 | 38.924 | 77.629 | 24 | 0.03 | 0.01 |

### Limits

As a test, six supercells were drawn from the harmonic phonons' own distribution of displacements, with zero-point motion. This is the rms force that the harmonic constants miss in them, as a share of the whole, at the first of 100, 300 and 600 K where it passes 40%. A large share need not shift an element's mean frequency much.

| T (K) | All atoms of S15 | Cl | K | Zn | Cs | Au | Tl |
| --- | --- | --- | --- | --- | --- | --- | --- |
| 300 | 41% | 42% | 62% | 35% | 44% | 39% | 52% |

The motion is harmonic, so the peaks are symmetric. These values have no error bar of their own. In S15 41% of the rms force at 300 K isn't harmonic, so its values at that temperature and above are rough. No separate long-range electric term is added to the phonons, so the splitting of longitudinal from transverse optical modes is missing at Γ and rough near it. The Cs–Cl shell has no clear end, as the next distance after 4.110 Å is 4.385 Å. The Tl–Cl shell has no clear end, as the next distance after 3.816 Å is 4.080 Å.

## Optical properties of Cs6KTlZn6Au4Cl24 in polymorph S15

It is one ordered structure, in space group P1.

#### Set-up

The cell has 42 atoms, and these vectors in Å, which fix the axes x, y and z and all fractional coordinates: a₁ = (9.5076, 0.0105, -0.0030); a₂ = (-4.7064, 11.0824, -0.0063); a₃ = (-2.9148, -3.7833, 11.7570). The ground state is that of r²SCAN+rVV10 in VASP, at 600 eV on a 3×2×2 mesh, with 394 valence electrons.

```
       N       E                     dE             d eps       ncg     rms          rms(c)
DAV:   1    -0.668320314689E+03   -0.66832E+03   -0.92424E+00  5835   0.166E+01    0.888E+00
DAV:   2    -0.668270624019E+03    0.49691E-01   -0.94305E-01  6465   0.151E+01    0.558E+00
DAV:   3    -0.668256423825E+03    0.14200E-01   -0.15855E-01  6945   0.491E+00    0.130E+00
DAV:   4    -0.668263385060E+03   -0.69612E-02   -0.81976E-02  6765   0.124E+00    0.572E-01
DAV:   5    -0.668260828496E+03    0.25566E-02   -0.59579E-03  6885   0.568E-01    0.381E-01
DAV:   6    -0.668260482793E+03    0.34570E-03   -0.53003E-03  7245   0.352E-01    0.160E-01
DAV:   7    -0.668260547286E+03   -0.64493E-04   -0.62609E-04  6495   0.233E-01    0.762E-02
DAV:   8    -0.668260521525E+03    0.25761E-04   -0.56597E-05  4350   0.134E-01    0.429E-02
DAV:   9    -0.668260496105E+03    0.25420E-04   -0.15666E-04  4695   0.620E-02    0.217E-02
DAV:  10    -0.668260494858E+03    0.12469E-05   -0.37910E-05  3570   0.396E-02
   1 F= -.66826049E+03 E0= -.66826049E+03  d E =-.598878E-37
```

Its density was then held while many empty bands were found on other meshes. ε₂ is the sum of the squared dipoles of all the vertical transitions at each energy, integrated by tetrahedra, and ε₁ follows from it by the Kramers–Kronig relation. This treats electrons and holes as independent, so it has no excitons, no local fields and no transitions that need a phonon. These are the optical run's main settings.

```
ENCUT = 600
NBANDS = 539
ISMEAR = -5
SIGMA = 0.03
METAGGA = R2SCAN
LUSE_VDW = True
BPARAM = 11.95
CPARAM = 0.0093
ICHARG = 11
LOPTICS = True
OMEGAMAX = 120
NEDOS = 12001
CSHIFT = 1e-06
```

#### Convergence

On the 2×2×2 mesh VASP's real part begins with the static tensor:

```
  frequency dependent      REAL DIELECTRIC FUNCTION (independent particle, no local field effects) density-density
     E(ev)        X           Y           Z          XY          YZ          ZX
    0.000000    3.166740    3.207285    3.228709    0.079685    0.005161   -0.011432
```

On the 3×2×2 mesh VASP's real part begins with the static tensor:

```
  frequency dependent      REAL DIELECTRIC FUNCTION (independent particle, no local field effects) density-density
     E(ev)        X           Y           Z          XY          YZ          ZX
    0.000000    3.174779    3.216354    3.236898    0.079741    0.004433   -0.010219
```

| Mesh | Distinct points | Bands | Complete to (eV) | Least direct gap (eV) | ε₁(0) along x | Along y | Along z | Mean |
| --- | --- | --- | --- | --- | --- | --- | --- | --- |
| 2×2×2 | 8 | 540 | 22.38 | 3.718 | 3.167 | 3.207 | 3.229 | 3.201 |
| 3×2×2 | 8 | 540 | 22.38 | 3.718 | 3.175 | 3.216 | 3.237 | 3.209 |

A run is complete up to its top band's lowest level, measured from the valence top. VASP rounds the number of bands up to suit its processors, so two meshes can have unlike numbers. The finer mesh is the one used from here on. As a check, the static limit was also summed directly from the dipoles at the mesh's points, as ε = 1 + (8π e²/V) Σ w r²/ΔE, where r² is the squared dipole as a mean over x, y and z, with e² = 14.400 eV Å, V = 1239.00 Å³ and w each point's weight with its spins. That gives 3.200, against 3.209 from VASP. Up to 20 eV, where both runs are complete, this sum is 3.124 on the coarser mesh and 3.123 on the finer. The table shows how this sum and the oscillator strengths build up with the transitions' energy.

| Up to (eV) | ε₁(0) so far | Electrons' worth of strength |
| --- | --- | --- |
| 4 | 1.004 | 0.05 |
| 5 | 1.043 | 0.82 |
| 6 | 1.189 | 4.92 |
| 7 | 1.470 | 15.60 |
| 8 | 1.759 | 30.22 |
| 9 | 1.998 | 45.78 |
| 10 | 2.218 | 63.58 |
| 11 | 2.391 | 80.63 |
| 12 | 2.533 | 97.46 |
| 14 | 2.769 | 133.29 |
| 16 | 2.969 | 173.47 |
| 18 | 3.066 | 198.41 |
| 20 | 3.123 | 216.84 |
| 22 | 3.160 | 231.28 |
| 24 | 3.183 | 241.92 |
| 26 | 3.191 | 246.74 |
| 28 | 3.196 | 249.70 |
| 30 | 3.198 | 251.09 |
| all | 3.200 | 256.27 |

A complete set of bands would give about the cell's 394 electrons, so 138 are missing, all in transitions above 22.38 eV. One electron's strength at the energy ΔE adds (4π e² ħ²/mV)/ΔE² = 1.11 eV²/ΔE² to the static permittivity. So the permittivity here is too low, by at most 138 × 1.11/22.38² = 0.31, and by less as far as those transitions lie higher.

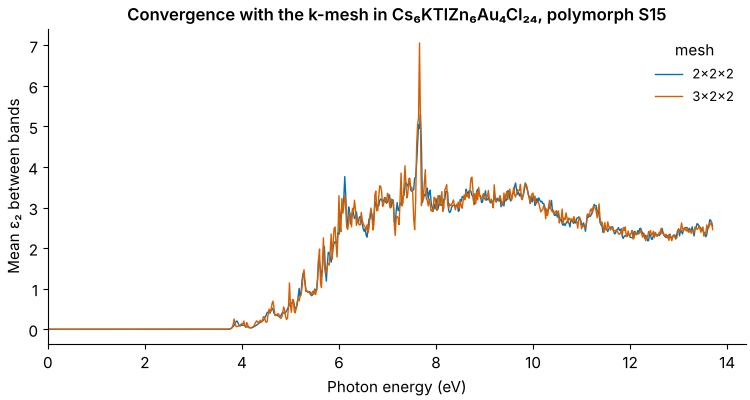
The mean ε₂ of transitions between bands on each k-mesh, as calculated, with no shift and no further smoothing.

#### The gap

The band edges were sought on the finer mesh and in a further run at the held density, at Γ and at the band edges' own points. These are VASP's levels in eV round the gap, where the edges and the least direct gap lie.

```
 k-point     2 :       0.3333    0.0000    0.5000
  band No.  band energies     occupation
    196       0.5020      2.00000
    197       0.6749      2.00000
    198       4.5129      0.00000
    199       4.7815      0.00000
 k-point     1 :       0.0000    0.0000    0.0000
  band No.  band energies     occupation
    196       0.5539      2.00000
    197       0.5793      2.00000
    198       4.2970      0.00000
    199       5.0249      0.00000
```

So r²SCAN+rVV10 has the valence top at (0.333, 0, 0.5) and the conduction bottom at Γ, and its gap is 4.2970 − 0.6749 = 3.622 eV. The least direct gap is 3.718 eV, at Γ.

A semilocal functional tends to make gaps too narrow, so the levels were calculated again in the hybrid HSE06. A gap needs fewer k-points than a spectrum does. It was run at 500 eV on a 2×2×1 mesh, with the band edges' own points added at no weight where the mesh lacks them. r²SCAN was run first with the same settings and no rVV10, to give the starting orbitals and a gap to compare with.

```
 k-point     4 :       0.5000    0.5000    0.0000
  band No.  band energies     occupation
    196       0.5324      2.00000
    197       0.7007      2.00000
    198       4.6139      0.00000
    199       4.6810      0.00000
 k-point     1 :       0.0000    0.0000    0.0000
  band No.  band energies     occupation
    196       0.5688      2.00000
    197       0.5945      2.00000
    198       4.3549      0.00000
    199       5.0688      0.00000
```

Its gap is 4.3549 − 0.7007 = 3.654 eV, and its least direct gap among these few points 3.760 eV. The hybrid then took these settings and cycles.

```
ENCUT = 500
NBANDS = 220
GGA = PE
LHFCALC = True
HFSCREEN = 0.20787
PRECFOCK = Fast
```

```
       N       E                     dE             d eps       ncg     rms          rms(c)
DAV:   1    -0.154632666027E+03   -0.15463E+03   -0.54404E+00  3830   0.401E+01    0.298E+01
DAV:   2    -0.154768824808E+03   -0.13616E+00   -0.12214E+00  3660   0.447E+00    0.257E+01
DAV:   3    -0.154765898702E+03    0.29261E-02   -0.92977E-02  4280   0.299E+00    0.212E+01
DAV:   4    -0.154762872516E+03    0.30262E-02   -0.16014E-02  2520   0.146E+00    0.161E+01
DAV:   5    -0.154762307221E+03    0.56530E-03   -0.90247E-03  2410   0.542E-01    0.122E+01
DAV:   6    -0.154762398001E+03   -0.90780E-04   -0.23836E-03  1810   0.236E-01    0.924E+00
DAV:   7    -0.154762473195E+03   -0.75194E-04   -0.89753E-04  1550   0.208E-01
   1 F= -.15476247E+03 E0= -.15476247E+03  d E =-.412006E-20
```

These are its levels at every point that was run.

```
 k-point     1 :       0.0000    0.0000    0.0000
  band No.  band energies     occupation
    196       0.0150      2.00000
    197       0.0361      2.00000
    198       4.7154      0.00000
    199       5.5125      0.00000
 k-point     2 :       0.5000    0.0000    0.0000
  band No.  band energies     occupation
    196      -0.0256      2.00000
    197       0.1350      2.00000
    198       5.1001      0.00000
    199       5.1337      0.00000
 k-point     3 :       0.0000    0.5000    0.0000
  band No.  band energies     occupation
    196       0.0110      2.00000
    197       0.0404      2.00000
    198       4.8818      0.00000
    199       5.4458      0.00000
 k-point     4 :       0.5000    0.5000    0.0000
  band No.  band energies     occupation
    196      -0.0404      2.00000
    197       0.1666      2.00000
    198       5.0061      0.00000
    199       5.0938      0.00000
 k-point     5 :       0.3333    0.0000    0.5000
  band No.  band energies     occupation
    196      -0.0501      2.00000
    197       0.1487      2.00000
    198       4.9634      0.00000
    199       5.2467      0.00000
```

The valence top lies at (0.5, 0.5, 0) and the conduction bottom at Γ, so the gap is 4.7154 − 0.1666 = 4.549 eV. Among these points the least direct gap is 4.679 eV, at Γ. At the same settings the hybrid thus changes the gap by +0.895 eV. Those settings, with no rVV10, a lower cutoff and fewer points, take the gap from r²SCAN+rVV10's 3.622 to 3.654 eV, which no error bar here covers. Against the gap of the spectrum's own bands, HSE06's lies 4.5488 − 3.6221 = 0.9267 eV higher. Moving all their empty levels up by that puts their least direct gap at 3.718 + 0.927 = 4.64 eV.

For an error bar both were run again on a 1×1×1 mesh. First r²SCAN, then HSE06:

```
 k-point     2 :       0.3333    0.0000    0.5000
  band No.  band energies     occupation
    196       0.5190      2.00000
    197       0.6894      2.00000
    198       4.5609      0.00000
    199       4.8289      0.00000
 k-point     1 :       0.0000    0.0000    0.0000
  band No.  band energies     occupation
    196       0.5666      2.00000
    197       0.5964      2.00000
    198       4.3539      0.00000
    199       5.0682      0.00000
```

```
 k-point     2 :       0.3333    0.0000    0.5000
  band No.  band energies     occupation
    196      -0.0459      2.00000
    197       0.1533      2.00000
    198       4.9617      0.00000
    199       5.2436      0.00000
 k-point     1 :       0.0000    0.0000    0.0000
  band No.  band energies     occupation
    196       0.0136      2.00000
    197       0.0323      2.00000
    198       4.7191      0.00000
    199       5.5132      0.00000
```

Here the gaps are 4.3539 − 0.6894 = 3.665 eV and 4.7191 − 0.1533 = 4.566 eV, so the hybrid's change is +0.901 eV. HSE06's gaps on the two meshes differ by |4.5488 − 4.5658| = 0.0170 eV.

Heavy atoms' orbitals make up part of the band edges, so r²SCAN was also run with spinors and spin–orbit coupling, self-consistently on a 2×1×1 mesh with the band edges' own points added. These are the edges without the coupling, and then with it, where each level holds one electron.

```
 k-point     3 :       0.3333    0.0000    0.5000
  band No.  band energies     occupation
    196       0.5163      2.00000
    197       0.6884      2.00000
    198       4.5620      0.00000
    199       4.8291      0.00000
 k-point     1 :       0.0000    0.0000    0.0000
  band No.  band energies     occupation
    196       0.5686      2.00000
    197       0.5937      2.00000
    198       4.3548      0.00000
    199       5.0686      0.00000
```

```
 k-point     3 :       0.3333    0.0000    0.5000
  band No.  band energies     occupation
    391       0.6612      1.00000
    392       0.6682      1.00000
    393       0.8206      1.00000
    394       0.8251      1.00000
    395       4.5403      0.00000
    396       4.5611      0.00000
    397       4.7582      0.00000
    398       4.8133      0.00000
 k-point     1 :       0.0000    0.0000    0.0000
  band No.  band energies     occupation
    391       0.7106      1.00000
    392       0.7106      1.00000
    393       0.7458      1.00000
    394       0.7458      1.00000
    395       4.3544      0.00000
    396       4.3544      0.00000
    397       4.9552      0.00000
    398       4.9552      0.00000
```

The gap goes from 4.3548 − 0.6884 = 3.666 eV to 4.3544 − 0.8251 = 3.529 eV, a change of -0.137 eV. Added to HSE06's gap, that gives 4.41 eV. The spectrum below leaves the coupling out.

#### Which transitions are allowed

A transition's oscillator strength along an axis is f = ΔE |r|² / (ħ²/2m), with r the dipole between its two states, read from VASP's file WAVEDER. It is added up over degenerate levels, for one spin. ħ²/2m is 3.810 eV Å². Here and below, physical constants are CODATA's. V1 is the highest filled band and C1 the lowest empty one. Here a transition counts as allowed if f reaches 0.05 along some axis, as forbidden if it stays under 0.001, and as weak in between. These are the lowest at the points of the further run, among those from at most the 11 highest filled bands to at most the 7 lowest empty ones, with r²SCAN+rVV10's own energies.

At Γ:

| ΔE (eV) | From | To | r² along x, y, z (Å²) | f along x | f along y | f along z | Kind |
| --- | --- | --- | --- | --- | --- | --- | --- |
| 3.718 | V1 (Au d 61% and Cl p 27%) | C1 (Au d 31%, Cl p 22%, Au s 20% and Cl s 15%) | 0.0045, 0.0002, 0.0015 | 0.0044 | 0.0002 | 0.0015 | weak |
| 3.743 | V2 (Au d 65%, Cl p 21% and Au s 11%) | C1 (Au d 31%, Cl p 22%, Au s 20% and Cl s 15%) | 0.0176, 0.0120, 0.0353 | 0.0173 | 0.0118 | 0.0347 | weak |
| 3.816 | V3 (Au d 61% and Cl p 28%) | C1 (Au d 31%, Cl p 22%, Au s 20% and Cl s 15%) | 0.0022, 0.0061, 0.0000 | 0.0022 | 0.0061 | 0.0000 | weak |
| 4.076 | V4 (Au d 59% and Cl p 30%) | C1 (Au d 31%, Cl p 22%, Au s 20% and Cl s 15%) | 0.0003, 0.0000, 0.0000 | 0.0003 | 0.0000 | 0.0000 | forbidden |
| 4.210 | V5 (Cl p 53%, Tl s 20% and Au d 18%) | C1 (Au d 31%, Cl p 22%, Au s 20% and Cl s 15%) | 0.0274, 0.0015, 0.0013 | 0.0303 | 0.0016 | 0.0014 | weak |
| 4.260 | V6 (Au d 55% and Cl p 38%) | C1 (Au d 31%, Cl p 22%, Au s 20% and Cl s 15%) | 0.0010, 0.0017, 0.0005 | 0.0011 | 0.0019 | 0.0006 | weak |
| 4.269 | V7 (Au d 61% and Cl p 34%) | C1 (Au d 31%, Cl p 22%, Au s 20% and Cl s 15%) | 0.0045, 0.0006, 0.0002 | 0.0050 | 0.0007 | 0.0002 | weak |
| 4.302 | V8 (Au d 57% and Cl p 37%) | C1 (Au d 31%, Cl p 22%, Au s 20% and Cl s 15%) | 0.0120, 0.0007, 0.0040 | 0.0135 | 0.0008 | 0.0045 | weak |
| 4.356 | V9 (Cl p 55% and Au d 33%) | C1 (Au d 31%, Cl p 22%, Au s 20% and Cl s 15%) | 0.0179, 0.0031, 0.0068 | 0.0205 | 0.0035 | 0.0077 | weak |
| 4.374 | V10 (Cl p 47% and Au d 43%) | C1 (Au d 31%, Cl p 22%, Au s 20% and Cl s 15%) | 0.0053, 0.0266, 0.1321 | 0.0061 | 0.0306 | 0.1517 | allowed |
| 4.395 | V11 (Cl p 55% and Au d 30%) | C1 (Au d 31%, Cl p 22%, Au s 20% and Cl s 15%) | 0.1107, 0.0224, 0.0076 | 0.1277 | 0.0259 | 0.0088 | allowed |
| 4.446 | V1 (Au d 61% and Cl p 27%) | C2 (Au s 34%, Cl p 27% and Au d 20%) | 0.0006, 0.0018, 0.0022 | 0.0007 | 0.0021 | 0.0025 | weak |

At (0.333, 0, 0.5):

| ΔE (eV) | From | To | r² along x, y, z (Å²) | f along x | f along y | f along z | Kind |
| --- | --- | --- | --- | --- | --- | --- | --- |
| 3.838 | V1 (Au d 61%, Cl p 25% and Au s 10%) | C1 (Au d 29%, Cl p 26%, Au s 24% and Cl s 11%) | 0.0016, 0.0116, 0.0307 | 0.0016 | 0.0117 | 0.0309 | weak |
| 4.011 | V2 (Au d 59% and Cl p 29%) | C1 (Au d 29%, Cl p 26%, Au s 24% and Cl s 11%) | 0.0181, 0.0005, 0.0003 | 0.0191 | 0.0005 | 0.0003 | weak |
| 4.036 | V3 (Au d 62% and Cl p 25%) | C1 (Au d 29%, Cl p 26%, Au s 24% and Cl s 11%) | 0.0030, 0.0156, 0.0277 | 0.0032 | 0.0165 | 0.0293 | weak |
| 4.107 | V1 (Au d 61%, Cl p 25% and Au s 10%) | C2 (Au s 29%, Cl p 26% and Au d 23%) | 0.0407, 0.0058, 0.0073 | 0.0439 | 0.0062 | 0.0079 | weak |
| 4.280 | V2 (Au d 59% and Cl p 29%) | C2 (Au s 29%, Cl p 26% and Au d 23%) | 0.0014, 0.0048, 0.0046 | 0.0016 | 0.0054 | 0.0052 | weak |
| 4.304 | V3 (Au d 62% and Cl p 25%) | C2 (Au s 29%, Cl p 26% and Au d 23%) | 0.0029, 0.0003, 0.0003 | 0.0033 | 0.0004 | 0.0004 | weak |
| 4.307 | V4 (Au d 59% and Cl p 32%) | C1 (Au d 29%, Cl p 26%, Au s 24% and Cl s 11%) | 0.0233, 0.0016, 0.0001 | 0.0263 | 0.0018 | 0.0001 | weak |
| 4.390 | V5 (Cl p 42%, Au d 37% and Tl s 15%) | C1 (Au d 29%, Cl p 26%, Au s 24% and Cl s 11%) | 0.0196, 0.0000, 0.0100 | 0.0225 | 0.0000 | 0.0115 | weak |
| 4.412 | V1 (Au d 61%, Cl p 25% and Au s 10%) | C3 (Au s 31%, Cl p 24% and Au d 18%) | 0.0113, 0.0106, 0.0017 | 0.0131 | 0.0123 | 0.0019 | weak |
| 4.455 | V6 (Au d 54% and Cl p 38%) | C1 (Au d 29%, Cl p 26%, Au s 24% and Cl s 11%) | 0.0400, 0.0080, 0.0087 | 0.0467 | 0.0094 | 0.0102 | weak |
| 4.477 | V7 (Au d 52% and Cl p 37%) | C1 (Au d 29%, Cl p 26%, Au s 24% and Cl s 11%) | 0.0216, 0.0013, 0.0019 | 0.0254 | 0.0015 | 0.0023 | weak |
| 4.547 | V8 (Au d 53% and Cl p 39%) | C1 (Au d 29%, Cl p 26%, Au s 24% and Cl s 11%) | 0.0002, 0.0015, 0.0058 | 0.0002 | 0.0018 | 0.0069 | weak |

The lowest transition, at Γ, goes from Au d 61% and Cl p 27% to Au d 31%, Cl p 22%, Au s 20% and Cl s 15%. It is weak, with f = 0.004 along x. The lowest allowed one at the points listed lies 0.656 eV higher, at Γ.

#### The spectrum

These are rows of VASP's imaginary part, every 0.1 eV and then every 0.5, on the 3×2×2 mesh, from just under the gap, before any shift.

```
  frequency dependent IMAGINARY DIELECTRIC FUNCTION (independent particle, no local field effects) density-density
     E(ev)      X         Y         Z        XY        YZ        ZX
    3.500000    0.000000    0.000000    0.000000    0.000000    0.000000    0.000000
    3.600000    0.000000    0.000000    0.000000    0.000000    0.000000    0.000000
    3.700000    0.000000    0.000000    0.000000    0.000000    0.000000    0.000000
    3.800000    0.019306    0.037062    0.068003   -0.003839    0.045268   -0.001868
    3.900000    0.056038    0.054016    0.088997    0.022922    0.058319    0.042982
    4.000000    0.173943    0.125129    0.127284   -0.051381    0.089558   -0.002873
    4.100000    0.387146    0.103048    0.138773   -0.162372    0.112907   -0.180556
    4.200000    0.080355    0.024212    0.037646   -0.011380    0.024901   -0.006184
    4.300000    0.364930    0.067973    0.109859   -0.008102    0.053674    0.051855
    4.400000    0.351756    0.075067    0.107627    0.042572    0.055235    0.074325
    4.500000    0.209917    0.088542    0.202492   -0.008051    0.073150    0.032438
    4.600000    0.733684    0.265340    0.444219   -0.050950    0.151525   -0.008378
    4.700000    0.435244    0.242840    0.389405    0.004838    0.054673    0.069660
    4.800000    0.308053    0.203593    0.284895    0.066112    0.017533    0.066692
    4.900000    0.389462    0.218388    0.319079    0.050547    0.059461    0.061128
    5.000000    0.651980    0.410178    0.440306    0.156321    0.157260    0.158916
    5.100000    0.414235    0.324207    0.457894    0.116098    0.072645    0.017458
    5.200000    0.872924    0.882617    0.857935    0.109118    0.353305   -0.014197
    5.300000    0.845973    1.430050    1.055205   -0.100583    0.334969   -0.180142
    5.400000    1.231927    0.796666    0.675623    0.315307    0.202390    0.175407
    5.500000    1.155447    1.062650    1.069143   -0.033956    0.275905    0.184894
    5.600000    1.738883    2.199653    2.461420   -0.243024    0.763006   -0.141108
    5.700000    1.622382    1.005682    1.265341    0.013345    0.339432   -0.169783
    5.800000    1.856263    1.486956    1.190741   -0.068572    0.010743   -0.047776
    5.900000    2.313027    3.132592    2.131459    0.051714    0.288843   -0.514089
    6.000000    2.985561    4.191052    3.512183    0.368487    0.010752    0.050433
    6.100000    2.282531    4.644210    2.836956   -0.095669    0.626711   -0.011807
    6.200000    2.049007    3.138537    2.697071    0.023249   -0.233510   -0.464666
    6.300000    2.738522    3.364253    2.410304   -0.037817   -0.571007   -0.654117
    6.400000    2.139104    2.911699    2.728834    0.411038   -0.583667   -0.120404
    6.500000    1.890852    3.071138    2.748071    0.094723   -0.325573   -0.097564
    6.600000    2.170866    2.455209    2.279709    0.088257   -0.260240    0.070075
    6.700000    2.659847    2.254561    2.939750   -0.180832   -0.044275   -0.004643
    6.800000    2.662064    2.873262    3.365418   -0.186127    0.303618    0.255589
    6.900000    2.635303    3.015122    2.974116   -0.134032   -0.072478    0.202357
    7.000000    3.054710    3.225918    4.417409    0.788431    0.615513    0.658659
    7.100000    3.253596    3.345856    2.943821    0.632205    0.242863    0.455168
    7.200000    2.931172    2.632718    2.607022    0.409519   -0.282009   -0.055555
    7.300000    2.900117    2.643845    2.876227    0.521649   -0.079831    0.101982
    7.400000    3.444263    3.460332    2.842705    1.044290   -0.028821   -0.140796
    7.500000    3.393628    4.000956    3.240118    1.453195   -0.159146   -0.084110
    7.600000    4.019978    4.503263    6.010129    1.874604    0.404379    0.658364
    7.700000    2.744069    2.656757    3.119952    0.425834    0.085154    0.199823
    7.800000    2.754224    2.872085    3.532462    0.929744   -0.699788   -0.207492
    7.900000    2.842321    2.710074    3.058757    0.387396   -0.377384   -0.157030
    8.000000    3.442629    2.605494    3.285277    0.094503    0.038355   -0.011225
    8.100000    3.200883    2.627542    3.688004   -0.011300    0.294239    0.121803
    8.200000    3.000998    3.513080    3.580056    0.454906    0.034748    0.278871
    8.300000    3.016994    3.062398    3.178838   -0.136238    0.126835   -0.207676
    8.400000    2.482382    3.274994    2.835550   -0.020123    0.020803   -0.139721
    8.500000    3.215421    3.539278    2.970117   -0.046478   -0.362613   -0.024817
    8.600000    2.772648    3.293752    2.962301    0.114666   -0.236198   -0.271764
    8.700000    3.262629    3.344499    3.720690   -0.048900   -0.160666   -0.408600
    8.800000    3.304470    3.585409    3.580883    0.241060   -0.085845   -0.322822
    8.900000    3.106964    3.431899    3.411020    0.103470    0.114527   -0.102485
    9.000000    3.306710    3.030208    3.341650    0.225093   -0.217621   -0.265530
    9.100000    3.096897    2.907480    3.250454   -0.071237   -0.164503   -0.187315
    9.200000    3.860583    3.345396    4.522169    0.086239    0.213399   -0.315101
    9.300000    2.945558    2.991919    3.783914    0.098179   -0.096681   -0.014327
    9.400000    3.472248    3.206551    3.670749   -0.088992   -0.114382   -0.209597
    9.500000    3.505043    3.215863    3.381705   -0.099716   -0.031082   -0.164703
    9.600000    3.269148    3.860046    3.399377    0.013643    0.036131   -0.038290
    9.700000    3.419560    3.325134    3.431592   -0.127507    0.008328   -0.081301
    9.800000    3.294024    2.957108    3.631166    0.124905    0.028618   -0.018679
    9.900000    3.355693    3.355953    3.151111   -0.135489   -0.060461   -0.167380
   10.000000    3.303761    3.460939    3.717395   -0.228553    0.019283   -0.279837
   10.100000    2.953115    3.058265    3.398773   -0.079478    0.254257   -0.005829
   10.200000    2.882089    2.855106    3.218116    0.104844    0.173875   -0.000457
   10.300000    2.565591    2.686440    2.895611    0.122888    0.217801    0.081856
   10.400000    2.681616    2.737225    3.119622    0.036869    0.133053    0.121973
   10.500000    2.577169    2.930734    2.964071   -0.000204    0.094515    0.048284
   10.600000    3.035301    3.517534    2.936073   -0.245628    0.126625   -0.120812
   10.700000    2.522709    2.970942    2.950650   -0.113521    0.110659   -0.015851
   10.800000    2.849891    2.684637    2.885219   -0.134371    0.079088    0.069293
   10.900000    2.818366    2.787128    2.654754    0.054738    0.238873    0.183319
   11.000000    2.714696    2.497706    2.244283   -0.054810    0.078277   -0.012904
   11.100000    2.502118    2.599516    2.591581   -0.146741   -0.004186   -0.126492
   11.200000    2.738249    3.115323    3.122705   -0.066238    0.137809   -0.214142
   11.300000    2.774801    2.961665    2.987862   -0.035614   -0.131456    0.050051
   11.400000    2.408975    2.745132    2.483594    0.074394   -0.198484    0.035439
   11.500000    2.474530    2.545393    2.332210   -0.028715   -0.079768    0.068681
   11.600000    2.402202    2.566563    2.171466    0.016566    0.058161    0.161151
   11.700000    2.367664    2.602199    2.113868   -0.046812    0.079460    0.204293
   11.800000    2.460101    2.404978    2.323664   -0.035670    0.078554    0.139346
   11.900000    3.094279    2.605747    2.673666   -0.193294   -0.111309    0.673869
   12.000000    2.580834    2.342958    2.115896   -0.122767   -0.061497   -0.012404
   12.100000    2.418432    2.642266    2.391518   -0.031824   -0.088557    0.172315
   12.200000    2.361150    2.363248    2.387193   -0.038814    0.111563    0.007422
   12.300000    2.266206    2.326391    2.127236   -0.027843   -0.023551    0.004083
   12.400000    2.217750    2.365114    2.217093    0.048214   -0.014563    0.064209
   12.500000    2.219271    2.290662    2.251276    0.042316   -0.029445    0.092209
   12.600000    2.450699    2.543714    2.317097   -0.003141   -0.025584    0.177334
   12.700000    2.274539    2.394934    2.280822   -0.052175   -0.033891    0.105267
   12.800000    2.141024    2.269655    2.129212   -0.091490   -0.077836    0.071626
   12.900000    2.404289    2.288839    2.329200   -0.320898   -0.148936    0.234806
   13.000000    2.556114    2.604953    2.411588   -0.137937   -0.053756    0.080880
   13.100000    2.619340    2.164091    2.331716   -0.213545   -0.214264    0.060244
   13.200000    2.551562    2.266553    2.389706   -0.329971   -0.109574    0.087204
   13.300000    2.571664    2.378092    2.287005   -0.146694   -0.069871    0.034827
   13.400000    2.401744    2.678176    2.513719   -0.162299   -0.172817   -0.061155
   13.500000    2.586753    2.761614    2.434967   -0.256934    0.041629    0.139455
   13.600000    2.465697    2.537103    2.446707   -0.089163   -0.032731    0.040906
   13.700000    2.357763    2.484208    2.321574    0.021433    0.050373    0.023572
   14.000000    2.866360    2.672939    2.714978    0.153269    0.211958   -0.265254
   14.500000    2.586684    2.599139    2.671741   -0.100744    0.059549   -0.114143
   15.000000    2.560467    2.269718    2.431008    0.045549    0.027969    0.099203
   15.500000    2.523629    2.371784    2.240130   -0.029353   -0.089089    0.025242
   16.000000    1.654251    1.675910    1.690117   -0.093614    0.077657   -0.025855
   16.500000    1.423830    1.528972    1.502272   -0.107987    0.001480   -0.028522
   17.000000    1.237528    1.315006    1.189150   -0.032730   -0.033052    0.030127
   17.500000    1.111844    1.173213    1.118409   -0.079085   -0.019645    0.077889
   18.000000    0.948882    1.126076    0.950979   -0.039719   -0.013020    0.053071
   18.500000    0.881297    0.991769    0.972790   -0.008834   -0.013980    0.013681
   19.000000    0.841298    0.889765    0.916877   -0.057621    0.019656   -0.026779
   19.500000    0.762627    0.760374    0.767100   -0.053653    0.022874    0.017000
   20.000000    0.759384    0.655821    0.745661   -0.041835    0.004573   -0.030030
   20.500000    0.658370    0.605996    0.678784   -0.025257    0.010297   -0.043018
   21.000000    0.645073    0.555604    0.576247   -0.062478   -0.005330   -0.001926
   21.500000    0.602639    0.579544    0.618343   -0.037810    0.020578   -0.053913
   22.000000    0.571562    0.617763    0.604964   -0.012109    0.045314   -0.018158
```

Every transition under 30 eV was moved up by the 0.927 eV that brings the gap to HSE06's, with its dipole kept, and ε₁ was found again. That takes the mean static permittivity from 3.21 to 3.01, with principal values from 2.92 to 3.07.

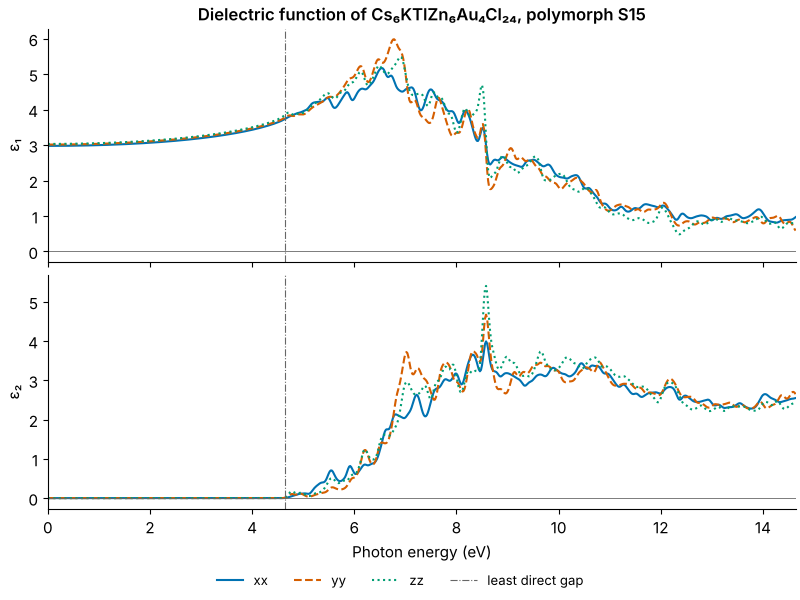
The real (top) and imaginary (bottom) diagonal parts of the dielectric tensor from independent transitions in r²SCAN+rVV10, moved up by 0.93 eV to HSE06's gap, smoothed by 0.05 eV.

The table gives the tensor that results, in the axes above, each value as a mean over 0.02 eV. The complex index is n + ik = √ε, the absorption coefficient is α = 4πk/λ, and the reflectance face on is |(√ε − 1)/(√ε + 1)|². In the table n, k and α are those of the mean of the tensor's diagonal, and R is the mean over its three principal polarisations.

| Energy (eV) | ε₁ xx | ε₁ yy | ε₁ zz | ε₁ xy | ε₁ xz | ε₁ yz | ε₂ xx | ε₂ yy | ε₂ zz | ε₂ xy | ε₂ xz | ε₂ yz | n | k | α (1/µm) | R (%) |
| --- | --- | --- | --- | --- | --- | --- | --- | --- | --- | --- | --- | --- | --- | --- | --- | --- |
| 0.0 | 2.98 | 3.01 | 3.03 | 0.07 | -0.01 | 0.00 | 0.00 | 0.00 | 0.00 | 0.00 | 0.00 | 0.00 | 1.734 | 0.000 | 0.00 | 7.2 |
| 0.5 | 2.98 | 3.02 | 3.04 | 0.07 | -0.01 | 0.00 | 0.00 | 0.00 | 0.00 | 0.00 | 0.00 | 0.00 | 1.736 | 0.000 | 0.00 | 7.2 |
| 1.0 | 3.00 | 3.04 | 3.05 | 0.07 | -0.01 | 0.00 | 0.00 | 0.00 | 0.00 | 0.00 | 0.00 | 0.00 | 1.740 | 0.000 | 0.00 | 7.3 |
| 1.5 | 3.03 | 3.06 | 3.08 | 0.07 | -0.01 | 0.00 | 0.00 | 0.00 | 0.00 | 0.00 | 0.00 | 0.00 | 1.748 | 0.000 | 0.00 | 7.4 |
| 2.0 | 3.07 | 3.10 | 3.12 | 0.08 | -0.01 | 0.00 | 0.00 | 0.00 | 0.00 | 0.00 | 0.00 | 0.00 | 1.760 | 0.000 | 0.00 | 7.6 |
| 2.5 | 3.12 | 3.16 | 3.18 | 0.08 | -0.01 | 0.01 | 0.00 | 0.00 | 0.00 | 0.00 | 0.00 | 0.00 | 1.776 | 0.000 | 0.00 | 7.8 |
| 3.0 | 3.19 | 3.24 | 3.26 | 0.08 | -0.01 | 0.01 | 0.00 | 0.00 | 0.00 | 0.00 | 0.00 | 0.00 | 1.797 | 0.000 | 0.00 | 8.1 |
| 3.5 | 3.29 | 3.33 | 3.36 | 0.09 | -0.01 | 0.02 | 0.00 | 0.00 | 0.00 | 0.00 | 0.00 | 0.00 | 1.825 | 0.000 | 0.00 | 8.5 |
| 3.7 | 3.34 | 3.38 | 3.41 | 0.09 | -0.01 | 0.02 | 0.00 | 0.00 | 0.00 | 0.00 | 0.00 | 0.00 | 1.838 | 0.000 | 0.00 | 8.7 |
| 3.8 | 3.37 | 3.41 | 3.44 | 0.09 | -0.01 | 0.02 | 0.00 | 0.00 | 0.00 | 0.00 | 0.00 | 0.00 | 1.846 | 0.000 | 0.00 | 8.8 |
| 3.9 | 3.40 | 3.44 | 3.47 | 0.09 | -0.01 | 0.02 | 0.00 | 0.00 | 0.00 | 0.00 | 0.00 | 0.00 | 1.854 | 0.000 | 0.00 | 8.9 |
| 4.0 | 3.43 | 3.47 | 3.50 | 0.10 | -0.01 | 0.03 | 0.00 | 0.00 | 0.00 | 0.00 | 0.00 | 0.00 | 1.862 | 0.000 | 0.00 | 9.1 |
| 4.1 | 3.46 | 3.50 | 3.54 | 0.10 | -0.01 | 0.03 | 0.00 | 0.00 | 0.00 | 0.00 | 0.00 | 0.00 | 1.871 | 0.000 | 0.00 | 9.2 |
| 4.2 | 3.50 | 3.54 | 3.58 | 0.10 | -0.01 | 0.03 | 0.00 | 0.00 | 0.00 | 0.00 | 0.00 | 0.00 | 1.881 | 0.000 | 0.00 | 9.4 |
| 4.3 | 3.54 | 3.58 | 3.62 | 0.10 | -0.01 | 0.04 | 0.00 | 0.00 | 0.00 | 0.00 | 0.00 | 0.00 | 1.892 | 0.000 | 0.00 | 9.5 |
| 4.4 | 3.59 | 3.62 | 3.67 | 0.10 | -0.01 | 0.05 | 0.00 | 0.00 | 0.00 | 0.00 | 0.00 | 0.00 | 1.904 | 0.000 | 0.00 | 9.7 |
| 4.5 | 3.64 | 3.67 | 3.72 | 0.11 | -0.01 | 0.06 | 0.00 | 0.00 | 0.00 | 0.00 | 0.00 | 0.00 | 1.918 | 0.000 | 0.00 | 9.9 |
| 4.6 | 3.70 | 3.73 | 3.79 | 0.11 | -0.01 | 0.08 | 0.00 | 0.00 | 0.00 | 0.00 | 0.00 | 0.00 | 1.935 | 0.000 | 0.00 | 10.1 |
| 4.7 | 3.79 | 3.84 | 3.94 | 0.10 | -0.01 | 0.15 | 0.01 | 0.02 | 0.03 | 0.00 | 0.00 | 0.02 | 1.963 | 0.004 | 0.21 | 10.6 |
| 4.8 | 3.84 | 3.75 | 3.74 | 0.15 | 0.05 | -0.03 | 0.05 | 0.09 | 0.14 | 0.00 | 0.02 | 0.10 | 1.943 | 0.024 | 1.18 | 10.3 |
| 4.9 | 3.94 | 3.89 | 3.91 | 0.09 | -0.02 | 0.06 | 0.12 | 0.10 | 0.12 | -0.02 | 0.02 | 0.08 | 1.977 | 0.028 | 1.38 | 10.8 |
| 5.0 | 4.03 | 3.83 | 3.86 | 0.07 | -0.08 | -0.03 | 0.04 | 0.06 | 0.08 | 0.00 | 0.00 | 0.07 | 1.976 | 0.015 | 0.74 | 10.8 |
| 5.1 | 4.03 | 3.96 | 4.01 | 0.17 | 0.05 | 0.02 | 0.07 | 0.02 | 0.03 | -0.01 | -0.01 | 0.02 | 2.000 | 0.010 | 0.54 | 11.1 |
| 5.2 | 4.27 | 4.09 | 4.18 | 0.19 | 0.09 | 0.08 | 0.27 | 0.07 | 0.10 | 0.01 | 0.04 | 0.05 | 2.044 | 0.036 | 1.89 | 11.8 |
| 5.3 | 4.25 | 4.15 | 4.22 | 0.17 | 0.04 | 0.06 | 0.40 | 0.11 | 0.13 | 0.03 | 0.07 | 0.07 | 2.051 | 0.052 | 2.78 | 11.9 |
| 5.4 | 4.08 | 4.20 | 4.37 | 0.07 | -0.04 | 0.04 | 0.39 | 0.14 | 0.22 | 0.05 | 0.08 | 0.11 | 2.055 | 0.061 | 3.33 | 12.0 |
| 5.5 | 4.32 | 4.38 | 4.46 | 0.15 | -0.13 | 0.07 | 0.65 | 0.20 | 0.45 | -0.04 | 0.19 | 0.14 | 2.096 | 0.103 | 5.75 | 12.7 |
| 5.6 | 3.84 | 4.30 | 4.19 | 0.22 | -0.03 | -0.14 | 0.55 | 0.25 | 0.43 | -0.01 | 0.06 | 0.15 | 2.030 | 0.101 | 5.73 | 11.7 |
| 5.7 | 4.09 | 4.44 | 4.38 | 0.24 | -0.05 | 0.01 | 0.44 | 0.21 | 0.30 | 0.03 | 0.06 | 0.01 | 2.076 | 0.077 | 4.44 | 12.3 |
| 5.8 | 4.31 | 4.63 | 4.39 | 0.19 | -0.09 | 0.05 | 0.63 | 0.27 | 0.59 | 0.09 | 0.12 | 0.16 | 2.111 | 0.118 | 6.91 | 12.9 |
| 5.9 | 4.65 | 4.93 | 4.80 | 0.22 | -0.05 | 0.16 | 1.63 | 0.47 | 0.74 | 0.28 | 0.38 | 0.31 | 2.201 | 0.215 | 12.87 | 14.7 |
| 6.0 | 4.22 | 4.76 | 4.62 | 0.07 | -0.23 | -0.01 | 0.56 | 0.47 | 0.60 | 0.16 | 0.06 | 0.17 | 2.133 | 0.127 | 7.72 | 13.2 |
| 6.1 | 4.54 | 5.20 | 5.05 | -0.01 | -0.26 | 0.17 | 0.64 | 0.73 | 0.78 | 0.12 | 0.05 | 0.30 | 2.226 | 0.162 | 10.00 | 14.6 |
| 6.2 | 4.62 | 5.04 | 4.78 | 0.09 | -0.12 | -0.24 | 1.08 | 1.58 | 1.62 | -0.21 | -0.35 | 0.85 | 2.217 | 0.322 | 20.22 | 15.5 |
| 6.3 | 4.86 | 4.72 | 4.57 | 0.29 | 0.08 | -0.47 | 0.87 | 0.93 | 0.96 | 0.13 | 0.05 | 0.45 | 2.181 | 0.211 | 13.48 | 14.2 |
| 6.4 | 4.89 | 5.22 | 4.86 | 0.11 | -0.14 | -0.28 | 0.86 | 0.84 | 0.96 | 0.04 | 0.16 | 0.19 | 2.242 | 0.198 | 12.86 | 15.0 |
| 6.5 | 5.32 | 5.69 | 5.60 | -0.03 | -0.40 | -0.06 | 1.27 | 1.72 | 1.65 | -0.16 | -0.01 | 0.39 | 2.375 | 0.326 | 21.50 | 17.4 |
| 6.6 | 5.33 | 5.41 | 5.19 | 0.25 | -0.42 | -0.39 | 2.28 | 1.72 | 2.12 | -0.24 | -0.14 | 0.23 | 2.344 | 0.435 | 29.07 | 17.6 |
| 6.7 | 5.07 | 5.80 | 5.02 | 0.21 | -0.37 | -0.63 | 1.51 | 1.64 | 1.64 | 0.07 | 0.06 | 0.39 | 2.327 | 0.343 | 23.29 | 16.8 |
| 6.8 | 4.69 | 6.29 | 5.35 | 0.27 | -0.15 | -0.41 | 1.98 | 2.39 | 1.64 | 0.03 | -0.34 | 0.28 | 2.370 | 0.422 | 29.08 | 17.8 |
| 6.9 | 4.84 | 6.12 | 5.92 | 0.29 | 0.01 | -0.42 | 2.00 | 2.34 | 2.09 | 0.20 | -0.09 | -0.28 | 2.413 | 0.445 | 31.09 | 18.4 |
| 7.0 | 4.68 | 5.40 | 4.70 | 0.11 | 0.02 | 0.05 | 2.05 | 3.88 | 3.02 | -0.19 | -0.19 | -0.46 | 2.312 | 0.645 | 45.78 | 18.8 |
| 7.1 | 4.54 | 4.09 | 4.33 | 0.28 | -0.16 | -0.55 | 2.05 | 2.75 | 2.64 | -0.05 | -0.46 | 0.04 | 2.157 | 0.575 | 41.38 | 16.3 |
| 7.2 | 4.53 | 4.56 | 4.45 | 0.27 | -0.20 | -0.51 | 2.76 | 3.21 | 2.52 | 0.12 | -0.42 | -0.50 | 2.219 | 0.638 | 46.53 | 17.5 |
| 7.3 | 3.87 | 3.70 | 4.54 | 0.36 | 0.73 | -0.21 | 2.35 | 3.02 | 2.71 | 0.36 | -0.55 | -0.64 | 2.108 | 0.639 | 47.27 | 16.5 |
| 7.4 | 4.24 | 3.75 | 4.06 | 0.10 | 0.21 | 0.18 | 2.03 | 3.06 | 3.18 | 0.28 | 0.03 | -0.46 | 2.108 | 0.654 | 49.05 | 16.6 |
| 7.5 | 4.58 | 3.60 | 4.27 | 0.03 | 0.21 | 0.15 | 2.71 | 2.77 | 2.11 | 0.37 | 0.13 | -0.38 | 2.122 | 0.597 | 45.37 | 16.1 |
| 7.6 | 4.09 | 4.06 | 4.19 | 0.04 | 0.31 | 0.25 | 2.94 | 2.36 | 3.32 | -0.33 | -0.10 | -0.24 | 2.136 | 0.673 | 51.82 | 17.0 |
| 7.7 | 4.07 | 3.73 | 4.34 | 0.50 | 0.27 | 0.46 | 2.79 | 3.49 | 2.97 | -0.45 | 0.21 | 0.10 | 2.138 | 0.721 | 56.26 | 17.7 |
| 7.8 | 3.83 | 3.50 | 3.76 | 0.86 | 0.18 | -0.07 | 3.08 | 3.64 | 3.58 | -0.30 | 0.20 | -0.09 | 2.091 | 0.821 | 64.94 | 18.5 |
| 7.9 | 3.86 | 3.06 | 4.28 | 1.19 | 0.18 | 0.11 | 2.85 | 3.41 | 3.20 | 0.22 | 0.39 | 0.26 | 2.076 | 0.759 | 60.77 | 17.6 |
| 8.0 | 3.72 | 3.71 | 3.29 | 0.79 | -0.17 | -0.22 | 3.24 | 3.02 | 3.14 | 0.61 | 0.47 | 0.20 | 2.041 | 0.768 | 62.30 | 16.9 |
| 8.1 | 3.91 | 3.54 | 3.90 | 0.76 | -0.24 | -0.27 | 2.63 | 2.64 | 2.57 | 0.29 | -0.19 | -0.33 | 2.047 | 0.638 | 52.41 | 15.5 |
| 8.2 | 3.95 | 4.11 | 4.20 | 0.92 | 0.04 | 0.08 | 3.72 | 3.32 | 3.86 | 1.13 | 0.65 | 0.56 | 2.186 | 0.831 | 69.06 | 19.0 |
| 8.3 | 3.42 | 3.33 | 3.62 | 0.58 | -0.18 | -0.07 | 3.87 | 4.27 | 3.11 | 1.56 | -0.30 | -0.53 | 2.068 | 0.907 | 76.27 | 18.7 |
| 8.4 | 2.92 | 3.30 | 3.70 | 0.17 | -0.22 | -0.43 | 3.45 | 3.83 | 3.40 | 1.53 | 0.34 | 0.28 | 2.021 | 0.881 | 74.99 | 18.3 |
| 8.5 | 3.84 | 4.16 | 5.82 | 0.77 | -0.17 | -0.53 | 2.78 | 2.63 | 3.27 | 0.65 | 0.13 | -0.13 | 2.242 | 0.645 | 55.59 | 17.7 |
| 8.6 | 1.90 | 0.85 | 1.18 | -1.75 | 0.92 | 1.23 | 4.77 | 5.80 | 6.60 | 3.01 | -0.82 | -1.47 | 1.895 | 1.510 | 131.62 | 28.1 |
| 8.7 | 2.47 | 1.91 | 2.43 | -0.82 | -0.25 | -0.15 | 3.40 | 3.80 | 4.28 | 1.48 | -0.77 | -1.33 | 1.833 | 1.044 | 92.08 | 19.5 |
| 8.8 | 2.39 | 2.29 | 2.27 | -1.16 | 0.24 | 0.45 | 3.52 | 2.61 | 3.22 | 0.48 | 0.08 | -0.25 | 1.760 | 0.886 | 79.00 | 17.5 |
| 8.9 | 2.82 | 2.26 | 2.70 | -0.98 | -0.04 | 0.37 | 3.28 | 2.90 | 3.54 | 0.33 | 0.40 | 0.04 | 1.836 | 0.883 | 79.62 | 17.5 |
| 9.0 | 2.58 | 2.75 | 2.29 | -0.77 | -0.26 | 0.36 | 3.19 | 2.70 | 3.49 | 0.11 | 0.35 | 0.08 | 1.812 | 0.863 | 78.75 | 16.8 |
| 9.1 | 2.59 | 3.16 | 2.69 | -0.41 | 0.04 | 0.11 | 3.27 | 3.30 | 3.28 | 0.35 | 0.18 | 0.10 | 1.889 | 0.869 | 80.16 | 17.1 |
| 9.2 | 2.46 | 2.60 | 2.20 | -0.73 | -0.15 | 0.24 | 3.14 | 2.92 | 3.12 | -0.13 | -0.08 | 0.00 | 1.777 | 0.861 | 80.29 | 16.2 |
| 9.3 | 2.20 | 2.62 | 2.31 | -0.28 | -0.17 | -0.04 | 2.98 | 3.31 | 3.00 | -0.07 | -0.07 | 0.08 | 1.773 | 0.874 | 82.35 | 16.1 |
| 9.4 | 2.61 | 2.69 | 2.26 | -0.33 | 0.00 | -0.20 | 2.99 | 3.05 | 3.07 | 0.04 | -0.09 | -0.26 | 1.797 | 0.844 | 80.40 | 15.9 |
| 9.5 | 2.66 | 2.60 | 2.66 | -0.24 | -0.21 | 0.01 | 3.04 | 3.51 | 3.25 | 0.04 | -0.12 | -0.25 | 1.849 | 0.883 | 85.01 | 16.9 |
| 9.6 | 2.49 | 2.42 | 2.70 | -0.47 | -0.04 | 0.16 | 3.06 | 3.14 | 3.58 | 0.04 | -0.53 | 0.01 | 1.825 | 0.893 | 86.91 | 16.9 |
| 9.7 | 2.33 | 2.01 | 1.75 | -0.16 | 0.06 | 0.11 | 3.13 | 2.93 | 3.54 | 0.01 | -0.25 | 0.06 | 1.706 | 0.938 | 92.20 | 16.9 |
| 9.8 | 2.51 | 2.06 | 2.09 | -0.15 | 0.07 | 0.13 | 3.26 | 3.38 | 3.55 | 0.13 | -0.19 | 0.11 | 1.772 | 0.958 | 95.19 | 17.7 |
| 9.9 | 2.24 | 1.85 | 2.20 | -0.23 | 0.00 | -0.02 | 3.43 | 3.28 | 3.28 | 0.08 | -0.34 | -0.20 | 1.736 | 0.959 | 96.22 | 17.4 |
| 10.0 | 2.16 | 1.68 | 2.24 | -0.32 | 0.08 | 0.12 | 3.31 | 3.50 | 3.32 | -0.04 | -0.10 | -0.16 | 1.727 | 0.977 | 99.02 | 17.8 |
| 10.1 | 2.20 | 1.82 | 2.34 | -0.12 | 0.08 | 0.19 | 3.01 | 2.82 | 3.31 | 0.01 | -0.39 | 0.02 | 1.707 | 0.892 | 91.31 | 16.0 |
| 10.2 | 2.07 | 1.92 | 1.99 | -0.32 | 0.25 | 0.13 | 3.04 | 3.00 | 3.48 | 0.12 | -0.14 | -0.08 | 1.694 | 0.937 | 96.86 | 16.8 |
| 10.3 | 2.16 | 2.07 | 1.87 | -0.30 | 0.13 | 0.20 | 3.11 | 2.88 | 3.22 | -0.01 | -0.17 | -0.03 | 1.690 | 0.908 | 94.74 | 16.2 |
| 10.4 | 2.12 | 1.98 | 1.64 | -0.25 | 0.30 | 0.21 | 3.39 | 3.22 | 3.18 | -0.01 | 0.07 | -0.06 | 1.688 | 0.967 | 101.91 | 17.4 |
| 10.5 | 1.76 | 2.05 | 1.88 | -0.05 | 0.11 | 0.24 | 3.43 | 3.22 | 3.20 | 0.07 | 0.06 | 0.05 | 1.687 | 0.973 | 103.57 | 17.4 |
| 10.6 | 1.93 | 1.79 | 1.64 | -0.27 | 0.04 | 0.09 | 3.33 | 3.32 | 3.59 | 0.02 | 0.09 | 0.02 | 1.679 | 1.017 | 109.22 | 18.3 |
| 10.7 | 1.56 | 1.67 | 1.51 | -0.08 | 0.16 | 0.25 | 3.22 | 2.91 | 3.48 | -0.03 | -0.07 | 0.01 | 1.605 | 0.998 | 108.27 | 17.5 |
| 10.8 | 1.39 | 1.41 | 1.10 | -0.26 | 0.09 | 0.19 | 3.38 | 3.76 | 3.40 | 0.12 | -0.22 | 0.07 | 1.588 | 1.106 | 121.01 | 19.9 |
| 10.9 | 1.46 | 1.29 | 1.36 | -0.26 | 0.20 | 0.31 | 3.12 | 3.41 | 3.40 | 0.00 | -0.18 | -0.14 | 1.574 | 1.050 | 116.04 | 18.7 |
| 11.0 | 1.19 | 1.17 | 1.15 | -0.24 | 0.25 | 0.26 | 3.15 | 2.95 | 3.25 | 0.05 | 0.11 | 0.12 | 1.499 | 1.039 | 115.84 | 18.3 |
| 11.1 | 1.16 | 1.32 | 1.07 | -0.02 | 0.21 | 0.14 | 2.93 | 2.83 | 3.00 | 0.02 | 0.01 | 0.17 | 1.473 | 0.992 | 111.60 | 17.1 |
| 11.2 | 1.30 | 1.34 | 1.08 | -0.20 | 0.14 | -0.02 | 2.75 | 2.87 | 3.04 | 0.08 | 0.06 | 0.32 | 1.480 | 0.975 | 110.65 | 16.7 |
| 11.3 | 1.05 | 1.23 | 0.95 | -0.21 | 0.13 | -0.02 | 2.90 | 2.86 | 3.10 | 0.04 | 0.13 | 0.06 | 1.452 | 1.016 | 116.36 | 17.6 |
| 11.4 | 1.11 | 1.27 | 0.93 | -0.28 | 0.06 | 0.05 | 2.76 | 2.94 | 3.03 | -0.06 | 0.17 | 0.12 | 1.451 | 1.002 | 115.83 | 17.4 |
| 11.5 | 1.39 | 1.26 | 0.93 | -0.26 | 0.01 | 0.02 | 2.73 | 2.65 | 2.82 | 0.01 | 0.10 | -0.05 | 1.444 | 0.945 | 110.20 | 16.0 |
| 11.6 | 1.20 | 1.23 | 1.00 | -0.12 | 0.05 | 0.07 | 2.57 | 3.03 | 2.86 | -0.03 | -0.01 | -0.01 | 1.446 | 0.974 | 114.48 | 16.6 |
| 11.7 | 1.34 | 1.10 | 0.87 | -0.18 | 0.06 | 0.00 | 2.61 | 2.61 | 2.85 | -0.05 | -0.02 | 0.19 | 1.416 | 0.949 | 112.57 | 16.0 |
| 11.8 | 1.29 | 1.12 | 0.78 | -0.14 | 0.13 | 0.03 | 2.71 | 2.73 | 2.61 | 0.00 | 0.09 | 0.06 | 1.404 | 0.954 | 114.08 | 16.2 |
| 11.9 | 1.27 | 1.12 | 0.70 | -0.09 | 0.10 | -0.01 | 2.76 | 2.75 | 2.53 | -0.17 | 0.02 | 0.03 | 1.396 | 0.959 | 115.67 | 16.3 |
| 12.0 | 1.24 | 1.35 | 1.29 | -0.14 | -0.04 | -0.11 | 2.57 | 2.55 | 2.41 | -0.04 | 0.01 | 0.00 | 1.435 | 0.874 | 106.30 | 14.3 |
| 12.1 | 1.28 | 1.41 | 1.16 | -0.05 | -0.03 | 0.00 | 2.90 | 2.95 | 2.81 | -0.07 | -0.01 | -0.01 | 1.490 | 0.968 | 118.76 | 16.5 |
| 12.2 | 1.04 | 1.01 | 0.78 | -0.10 | 0.16 | -0.10 | 2.84 | 3.19 | 2.95 | 0.04 | 0.12 | -0.08 | 1.429 | 1.047 | 129.52 | 18.4 |
| 12.3 | 0.66 | 0.68 | 0.47 | -0.03 | 0.08 | -0.05 | 2.74 | 2.88 | 2.96 | -0.10 | 0.17 | -0.01 | 1.327 | 1.078 | 134.37 | 19.3 |
| 12.4 | 1.17 | 0.80 | 0.50 | -0.20 | 0.11 | 0.05 | 2.61 | 2.60 | 2.43 | 0.08 | 0.01 | 0.01 | 1.323 | 0.963 | 121.03 | 16.6 |
| 12.5 | 0.90 | 0.86 | 0.61 | -0.11 | 0.15 | 0.06 | 2.63 | 2.54 | 2.40 | -0.03 | 0.05 | 0.08 | 1.311 | 0.963 | 122.04 | 16.5 |
| 12.6 | 0.92 | 0.86 | 0.69 | -0.15 | 0.11 | 0.07 | 2.51 | 2.58 | 2.20 | -0.06 | 0.23 | 0.08 | 1.302 | 0.934 | 119.31 | 15.7 |
| 12.7 | 1.03 | 0.73 | 0.84 | -0.06 | 0.11 | -0.08 | 2.49 | 2.28 | 2.28 | -0.02 | 0.07 | 0.06 | 1.298 | 0.904 | 116.34 | 14.9 |
| 12.8 | 1.11 | 0.79 | 0.79 | -0.18 | 0.12 | -0.03 | 2.42 | 2.47 | 2.49 | 0.00 | 0.21 | -0.04 | 1.325 | 0.929 | 120.46 | 15.5 |
| 12.9 | 1.02 | 0.83 | 0.73 | -0.12 | -0.03 | -0.05 | 2.47 | 2.27 | 2.32 | 0.05 | 0.05 | 0.04 | 1.297 | 0.907 | 118.64 | 15.0 |
| 13.0 | 0.78 | 1.06 | 0.92 | -0.10 | 0.03 | -0.06 | 2.27 | 2.21 | 2.23 | 0.11 | 0.25 | -0.01 | 1.292 | 0.866 | 114.07 | 13.9 |
| 13.1 | 1.00 | 0.89 | 0.94 | -0.11 | -0.07 | 0.05 | 2.39 | 2.33 | 2.35 | -0.04 | 0.10 | 0.11 | 1.319 | 0.893 | 118.56 | 14.6 |
| 13.2 | 0.89 | 0.96 | 0.82 | -0.09 | 0.03 | -0.07 | 2.33 | 2.41 | 2.26 | -0.03 | 0.06 | 0.02 | 1.302 | 0.897 | 119.99 | 14.7 |
| 13.3 | 1.04 | 0.94 | 1.06 | -0.12 | 0.06 | 0.00 | 2.45 | 2.34 | 2.29 | 0.05 | 0.06 | -0.02 | 1.338 | 0.882 | 118.94 | 14.3 |
| 13.4 | 1.03 | 0.81 | 0.87 | -0.06 | 0.09 | -0.02 | 2.37 | 2.46 | 2.35 | 0.10 | 0.00 | -0.03 | 1.316 | 0.910 | 123.59 | 15.0 |
| 13.5 | 1.08 | 0.97 | 0.85 | -0.10 | 0.02 | 0.00 | 2.42 | 2.23 | 2.27 | 0.00 | 0.22 | -0.07 | 1.317 | 0.876 | 119.93 | 14.1 |
| 13.6 | 0.86 | 0.84 | 0.83 | -0.21 | -0.08 | -0.02 | 2.35 | 2.45 | 2.33 | 0.09 | 0.16 | 0.07 | 1.297 | 0.916 | 126.28 | 15.2 |
| 13.7 | 0.93 | 0.89 | 0.74 | -0.20 | -0.04 | -0.06 | 2.35 | 2.22 | 2.32 | -0.07 | 0.04 | 0.03 | 1.285 | 0.894 | 124.08 | 14.7 |
| 13.8 | 1.09 | 0.94 | 0.91 | -0.35 | -0.02 | -0.03 | 2.27 | 2.26 | 2.24 | -0.08 | 0.19 | -0.11 | 1.312 | 0.860 | 120.33 | 13.9 |
| 13.9 | 1.26 | 1.01 | 1.03 | -0.27 | -0.09 | -0.04 | 2.37 | 2.40 | 2.21 | -0.10 | 0.10 | 0.04 | 1.356 | 0.858 | 120.88 | 13.9 |
| 14.0 | 1.05 | 0.65 | 0.96 | -0.04 | -0.14 | -0.01 | 2.67 | 2.40 | 2.52 | -0.28 | 0.12 | -0.10 | 1.336 | 0.947 | 134.40 | 15.9 |
| 14.1 | 0.83 | 0.98 | 0.76 | -0.13 | -0.14 | 0.07 | 2.66 | 2.28 | 2.49 | -0.25 | 0.06 | -0.14 | 1.319 | 0.939 | 134.25 | 15.7 |
| 14.2 | 0.86 | 0.95 | 0.83 | 0.07 | -0.16 | 0.06 | 2.51 | 2.39 | 2.33 | -0.22 | 0.04 | -0.05 | 1.313 | 0.918 | 132.15 | 15.2 |
| 14.3 | 0.78 | 1.12 | 0.61 | -0.04 | -0.19 | 0.13 | 2.40 | 2.43 | 2.59 | -0.25 | -0.02 | -0.06 | 1.313 | 0.942 | 136.51 | 15.9 |
| 14.4 | 0.90 | 0.78 | 0.74 | 0.09 | -0.13 | 0.22 | 2.50 | 2.62 | 2.24 | -0.22 | 0.04 | 0.00 | 1.303 | 0.942 | 137.44 | 15.8 |
| 14.5 | 0.93 | 0.89 | 0.89 | 0.06 | -0.16 | 0.24 | 2.55 | 2.55 | 2.40 | -0.05 | -0.02 | -0.11 | 1.334 | 0.937 | 137.73 | 15.8 |
| 14.6 | 0.89 | 0.59 | 0.77 | 0.20 | -0.08 | 0.08 | 2.53 | 2.96 | 2.38 | -0.19 | -0.02 | 0.19 | 1.318 | 0.993 | 146.99 | 17.1 |
| 15.0 | 0.37 | 0.40 | 0.43 | -0.04 | -0.08 | 0.08 | 2.82 | 2.63 | 2.49 | 0.09 | -0.21 | 0.12 | 1.240 | 1.067 | 162.26 | 19.4 |
| 15.5 | 0.31 | 0.30 | 0.33 | -0.06 | -0.01 | 0.04 | 2.52 | 2.27 | 2.43 | 0.05 | 0.00 | 0.17 | 1.170 | 1.028 | 161.49 | 18.8 |
| 16.0 | -0.22 | -0.08 | -0.10 | -0.03 | 0.09 | -0.09 | 2.58 | 2.48 | 2.77 | 0.17 | 0.14 | -0.03 | 1.114 | 1.172 | 190.02 | 23.8 |
| 16.5 | -0.55 | -0.44 | -0.47 | -0.13 | -0.02 | -0.07 | 2.10 | 2.19 | 1.98 | 0.08 | -0.01 | -0.06 | 0.911 | 1.147 | 191.83 | 26.7 |
| 17.0 | -0.61 | -0.47 | -0.57 | -0.02 | -0.05 | -0.10 | 1.59 | 1.63 | 1.71 | -0.01 | -0.04 | -0.02 | 0.768 | 1.069 | 184.17 | 28.1 |
| 17.5 | -0.39 | -0.39 | -0.43 | -0.05 | -0.03 | -0.03 | 1.47 | 1.52 | 1.55 | -0.01 | -0.01 | -0.01 | 0.762 | 0.993 | 176.15 | 25.5 |
| 18.0 | -0.40 | -0.35 | -0.45 | -0.02 | 0.02 | 0.02 | 1.33 | 1.35 | 1.29 | -0.07 | 0.05 | -0.06 | 0.700 | 0.945 | 172.40 | 26.0 |
| 18.5 | -0.28 | -0.30 | -0.31 | 0.00 | -0.02 | -0.02 | 1.09 | 1.12 | 1.01 | -0.03 | 0.04 | -0.04 | 0.639 | 0.840 | 157.42 | 24.7 |
| 19.0 | -0.18 | -0.23 | -0.13 | -0.04 | -0.03 | 0.03 | 1.01 | 1.02 | 0.96 | -0.01 | -0.01 | -0.03 | 0.643 | 0.771 | 148.54 | 21.9 |
| 19.5 | -0.14 | -0.20 | -0.18 | -0.04 | -0.01 | 0.02 | 0.91 | 0.94 | 0.90 | -0.01 | 0.03 | -0.05 | 0.615 | 0.743 | 146.87 | 22.2 |
| 20.0 | -0.05 | -0.16 | -0.10 | -0.03 | -0.01 | 0.03 | 0.86 | 0.83 | 0.87 | -0.05 | -0.01 | 0.00 | 0.613 | 0.694 | 140.74 | 20.6 |
| 20.5 | -0.10 | -0.14 | -0.12 | 0.01 | -0.01 | 0.02 | 0.80 | 0.75 | 0.78 | -0.05 | 0.02 | 0.00 | 0.577 | 0.673 | 139.86 | 21.5 |
| 21.0 | -0.03 | -0.10 | -0.09 | -0.03 | -0.02 | 0.00 | 0.75 | 0.65 | 0.66 | -0.05 | 0.01 | -0.01 | 0.556 | 0.618 | 131.46 | 20.9 |
| 21.5 | -0.03 | -0.03 | -0.03 | -0.02 | -0.02 | -0.04 | 0.65 | 0.58 | 0.64 | -0.02 | -0.01 | 0.02 | 0.545 | 0.572 | 124.63 | 19.7 |
| 22.0 | 0.04 | 0.05 | 0.03 | 0.02 | 0.02 | -0.04 | 0.64 | 0.54 | 0.59 | -0.03 | 0.02 | -0.01 | 0.563 | 0.526 | 117.22 | 17.2 |
| 22.5 | 0.05 | 0.09 | 0.06 | 0.01 | 0.01 | 0.01 | 0.56 | 0.52 | 0.55 | -0.03 | -0.02 | 0.00 | 0.554 | 0.490 | 111.74 | 16.5 |
| 23.0 | 0.06 | 0.12 | 0.03 | -0.04 | 0.03 | -0.04 | 0.51 | 0.58 | 0.51 | 0.00 | -0.02 | -0.02 | 0.550 | 0.482 | 112.43 | 16.7 |

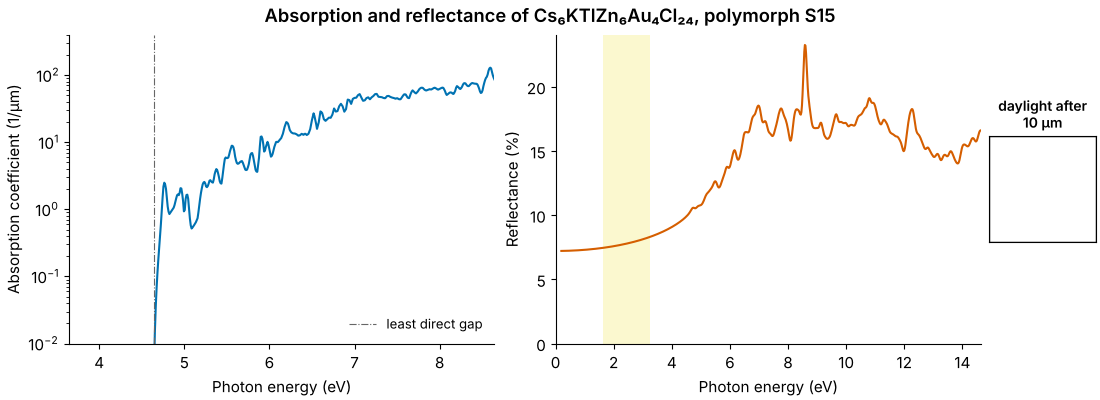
The absorption coefficient of the mean permittivity (left), and the reflectance face on as a mean over polarisations, smoothed by 0.05 eV (middle), moved up by 0.93 eV to HSE06's gap. Yellow marks the visible range. The square is the colour of daylight after 10 µm of the crystal, with no loss to reflection.

Daylight that has passed 10 µm of the crystal has the CIELAB coordinates L* 100, a* 0, b* 0, which is colourless. With no shift it has L* 100, a* 0, b* 0, which is colourless. Daylight and the eye are the CIE's standards, D65 and the observer of 1931.

These are the most prominent peaks of the mean ε₂ between bands below 15 eV, after smoothing by 0.1 eV. The shares are those of the transitions within 0.25 eV of each, by the shells on which they start and end.

| Energy (eV) | ε₂ | Largest shares |
| --- | --- | --- |
| 8.58 | 4.05 | Cl p → Cl p 11% |

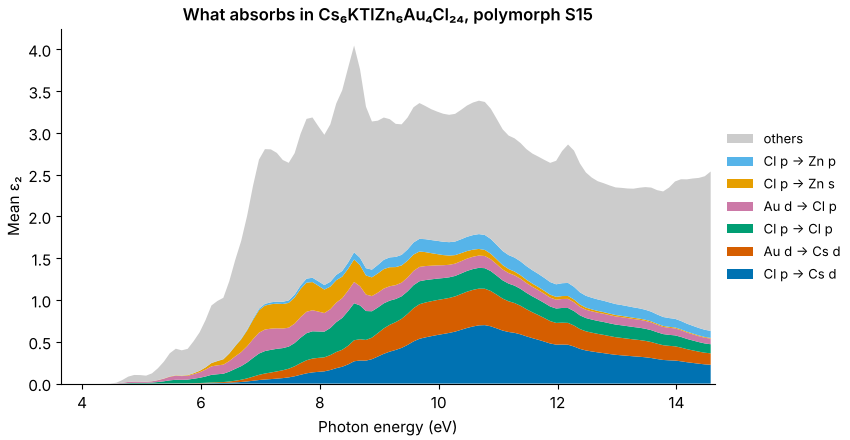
The mean ε₂, moved up by 0.93 eV to HSE06's gap, smoothed by 0.1 eV and split by the shells on which its transitions start and end. The shares are those at the coarser mesh's points, by the states' weights in the atoms' spheres.

#### Energy loss and films

A fast electron loses energy in proportion to −Im(1/ε), which peaks at a plasmon, where ε₁ passes through zero. A peak at which ε₁ stays far from zero comes from transitions between bands, and the main plasmon can lie above the range shown. Local fields, which are left out, move such peaks, and transitions above 30 eV count here only by their static part. The curve is highest near the end of its range, and isn't reliable there, since local fields can damp such a rise strongly and the calculated bands are running out.

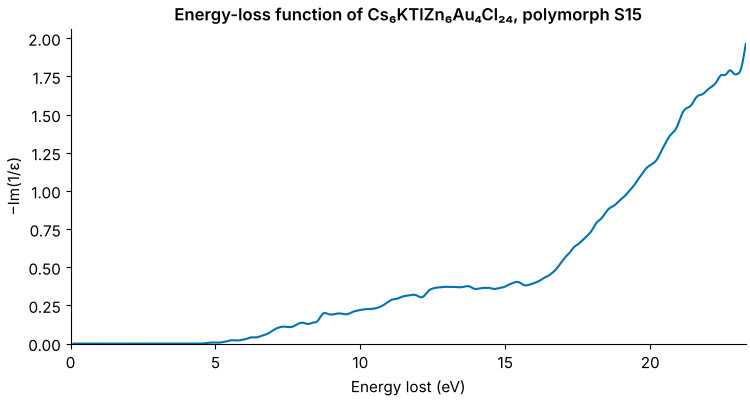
The loss function of the mean permittivity, as fast electrons would see it at small angles, moved up by 0.93 eV to HSE06's gap, smoothed by 0.1 eV.

A free-standing film of thickness d passes the share |(1 − r²) e^(iδ) / (1 − r² e^(2iδ))|² of the light, with r = (√ε − 1)/(√ε + 1) and δ = 2π √ε d/λ. The table gives it in %, for the mean permittivity.

| Wavelength (nm) | 50 nm | 200 nm | 1000 nm |
| --- | --- | --- | --- |
| 193 | 38.7 | 5.1 | 0.0 |
| 248 | 81.0 | 72.6 | 40.6 |
| 355 | 71.1 | 98.8 | 80.7 |
| 405 | 72.7 | 86.2 | 95.7 |
| 486 | 76.5 | 73.3 | 79.4 |
| 589 | 81.1 | 89.2 | 99.9 |
| 656 | 83.6 | 98.3 | 77.7 |
| 1064 | 92.4 | 78.9 | 83.4 |
| 1550 | 96.1 | 75.2 | 86.1 |
| 2500 | 98.4 | 83.5 | 77.1 |

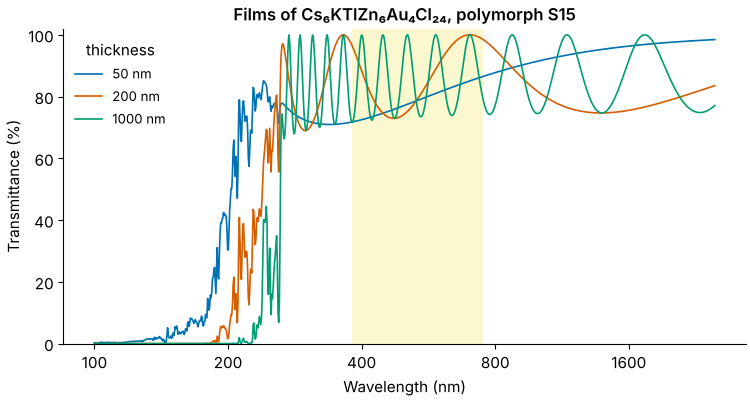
The transmittance of free-standing films of fine grains, with their interference fringes, moved up by 0.93 eV to HSE06's gap. Yellow marks the visible range.

#### Refractive index

Under the gap the principal indices are the roots of the tensor's eigenvalues, and the birefringence is the greatest less the least. The lattice's part, which lowers the index in the infrared, is left out.

| Wavelength (nm) | Least | Middle | Greatest | Mean | Birefringence |
| --- | --- | --- | --- | --- | --- |
| 355 | 1.794 | 1.833 | 1.845 | 1.824 | 0.051 |
| 405 | 1.772 | 1.808 | 1.820 | 1.800 | 0.048 |
| 486 | 1.751 | 1.786 | 1.797 | 1.778 | 0.046 |
| 589 | 1.737 | 1.771 | 1.781 | 1.763 | 0.045 |
| 656 | 1.731 | 1.765 | 1.775 | 1.757 | 0.044 |
| 1064 | 1.718 | 1.750 | 1.760 | 1.743 | 0.043 |
| 1550 | 1.713 | 1.745 | 1.756 | 1.738 | 0.042 |
| 2500 | 1.711 | 1.743 | 1.753 | 1.736 | 0.042 |
| 5000 | 1.710 | 1.742 | 1.752 | 1.735 | 0.042 |

The Abbe number is (n₅₈₉ − 1)/(n₄₈₆ − n₆₅₆) = 0.7629/0.02066 = 37. Infrared phonons and excitons, which are missing, would both lower it.

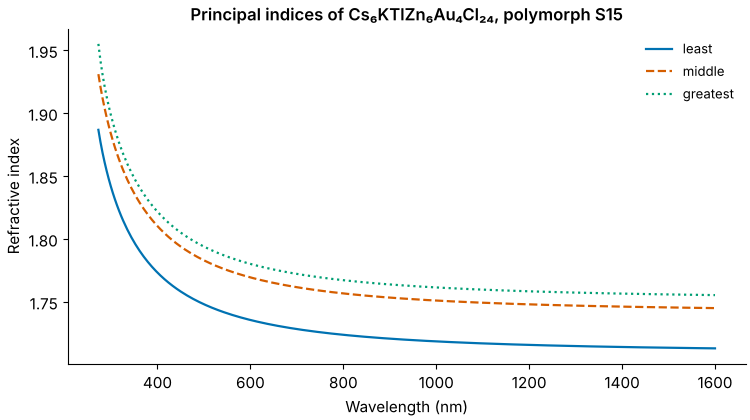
The three principal refractive indices where the crystal doesn't absorb by direct transitions, moved up by 0.93 eV to HSE06's gap. The lattice's part is left out.

Up to 3.48 eV the mean permittivity fits Sellmeier's form n² = 1.7234 + 1.2844 λ²/(λ² − 0.02512), with λ in µm, and misses by 1.1e-04 as a root mean square. From it come the group index, n − λ dn/dλ, and the dispersion of the group velocity, λ³/(2πc²) d²n/dλ². The lattice's part, which turns the dispersion negative in the infrared, is left out.

| Wavelength (nm) | Index | Group index | Dispersion (fs²/mm) |
| --- | --- | --- | --- |
| 405 | 1.800 | 1.952 | 398 |
| 486 | 1.778 | 1.874 | 283 |
| 589 | 1.763 | 1.824 | 210 |
| 656 | 1.757 | 1.805 | 180 |
| 1064 | 1.743 | 1.760 | 99 |
| 1550 | 1.738 | 1.746 | 66 |
| 2500 | 1.736 | 1.739 | 40 |

#### Excitons

The gap is indirect, so this is the exciton between the two band edges, and not the one that light makes directly. The band structure's run gave the edges' curvatures along x, y and z, as inverse masses in units of the free electron's: 0.289, 0.042, 0.147 for holes and 0.924, 0.945, 0.745 for electrons. Their means are 0.159 and 0.871, so the reduced mass is μ = 1/(0.159 + 0.871) = 0.970. With the electronic permittivity ε = 3.01, the hydrogen model binds an exciton by 13.606 eV × μ/ε² = 1459 meV, at a radius of 0.529 Å × ε/μ = 1.6 Å. That radius is under 8 Å, the least at which the model is trusted here, so the number only says that the exciton is tightly bound.

#### Error bars

Each value was found again from the coarser mesh's spectrum, and with the gap raised by its own error bar. Its error bar is the root of the sum of the two changes' squares. That covers the sampling of the Brillouin zone alone, and not along a₂ and a₃, where both meshes have the same count. The last column has each value with r²SCAN+rVV10's own gap, and so shows how much it hangs on the functional. Neither covers excitons, local fields or the lattice's motion.

|  | Finer mesh | Coarser mesh | Gap raised by its error bar | ± | With no shift |
| --- | --- | --- | --- | --- | --- |
| Mean electronic permittivity after the shift | 3.008 | 3.000 | 3.004 | 0.008 | 3.209 |
| Least principal permittivity | 2.923 | 2.915 | 2.920 | 0.008 | 3.112 |
| Greatest principal permittivity | 3.068 | 3.060 | 3.065 | 0.008 | 3.278 |
| Mean index at 589 nm | 1.7629 | 1.7607 | 1.7618 | 0.0025 | 1.8320 |
| Birefringence at 589 nm without local fields | 0.0447 | 0.0447 | 0.0446 | 0.0001 | 0.0503 |
| Abbe number | 36.9 | 36.9 | 37.1 | 0.2 | 27.3 |
| Energy at which absorption first reaches 1 per µm (eV) | 4.736 | 4.755 | 4.753 | 0.026 | 3.815 |
| Absorption 0.5 eV above the least direct gap (1/µm) | 0.68 | 0.57 | 0.67 | 0.10 | 0.54 |
| Absorption 1 eV above the least direct gap (1/µm) | 4.89 | 4.88 | 4.87 | 0.02 | 4.00 |
| Reflectance at 589 nm (%) | 7.63 | 7.59 | 7.61 | 0.04 | 8.63 |

The error bar of HSE06's gaps is the 0.0170 eV between its two meshes, and covers the mesh alone.

#### Limits

The least gap is 0.10 eV under the least direct one, and absorption between the two, which needs a phonon, is left out.

The shift rests on HSE06. Another hybrid can give another gap, which the error bars don't cover.

The exciton's radius is too small for the hydrogen model, so its binding is only a rough size.

Local fields differ between the axes, so they can change the birefringence by far more than its error bar here. A self-consistent response to a field includes them, and this spectrum doesn't.



Further known sources of error: the limited number of empty bands.

## Carrier masses of Cs6KTlZn6Au4Cl24 (S15)

The bands are VASP's, in r²SCAN, with a Hubbard U where the polymorph has one.

The values are those of state S15, which stands for the polymorph.

### The bands

The cell, in Å, is the one relaxed in r²SCAN+rVV10, with 42 atoms. Tensors below are in its Cartesian frame, directions in square brackets are the nearest short multiples of its vectors, within 8°, and k-points are fractions of its reciprocal vectors.

```
    9.5076     0.0105    -0.0030
   -4.7064    11.0824    -0.0063
   -2.9148    -3.7833    11.7570
```

The density was found in r²SCAN without spin–orbit coupling, in VASP, with plane waves to 500 eV on a 3×3×3 mesh. rVV10, which serves the forces, is left out.

VASP printed these iterations, with the energy, its change and the residuals:

```
       N       E                     dE             d eps       ncg     rms          rms(c)
DAV:   1    -0.681926891521E+03   -0.68193E+03   -0.91643E+00 10740   0.156E+01    0.850E+00
DAV:   2    -0.681855833171E+03    0.71058E-01   -0.93079E-01 11580   0.149E+01    0.567E+00
DAV:   3    -0.681852888357E+03    0.29448E-02   -0.17915E-01 12375   0.528E+00    0.131E+00
DAV:   4    -0.681857743620E+03   -0.48553E-02   -0.73633E-02 11385   0.128E+00    0.581E-01
DAV:   5    -0.681855051184E+03    0.26924E-02   -0.91064E-03 12330   0.865E-01    0.363E-01
DAV:   6    -0.681855323418E+03   -0.27223E-03   -0.34110E-03 10875   0.262E-01    0.217E-01
DAV:   7    -0.681855264497E+03    0.58921E-04   -0.32700E-04  6705   0.220E-01    0.488E-02
DAV:   8    -0.681855355903E+03   -0.91406E-04   -0.78426E-04  7320   0.121E-01    0.498E-02
DAV:   9    -0.681855352443E+03    0.34602E-05   -0.79846E-05  5250   0.640E-02
   1 F= -.68185535E+03 E0= -.68185535E+03  d E =-.223118E-49
```

Transport needs the bands' slopes within a few kT of each edge, which a uniform mesh smooths over where a valley is narrow. So the levels were found on a 6×4×4 mesh, and its spacing was then halved, up to three times, wherever a band bends sharply near an edge. That gave 59 distinct k-points, 52 of them on the uniform mesh. 27 valence and 4 conduction bands come within 1.2 eV of the edges, and BoltzTraP2 fitted each by a Fourier series that reaches 91 Å in real space. The density, the levels and the fit took 2490 s on 60 CPUs (Intel Xeon).

These are the levels in eV that VASP returned at those k-points, beginning with the nearest to either edge. V1 is the highest valence level and C1 the lowest conduction level.

| k | V3 | V2 | V1 | C1 | C2 | C3 |
| --- | --- | --- | --- | --- | --- | --- |
| (0.5, 0, 0.5) | 0.4785 | 0.5260 | 0.7037 | 4.6529 | 4.6957 | 5.1801 |
| (0, 0, 0) | 0.4940 | 0.5662 | 0.5923 | 4.3529 | 5.0670 | 5.1393 |
| (0.5, 0.25, 0.25) | 0.4631 | 0.5300 | 0.7009 | 4.6164 | 4.7065 | 5.2170 |
| (0.5, 0.5, 0) | 0.4475 | 0.5303 | 0.6982 | 4.6118 | 4.6792 | 5.2565 |
| (0.5, 0.25, 0.5) | 0.4635 | 0.5221 | 0.6938 | 4.6420 | 4.7370 | 5.1304 |
| (0, 0, 0.125) | 0.4884 | 0.5657 | 0.5968 | 4.3645 | 5.0625 | 5.1383 |
| (0.5, 0.5, 0.25) | 0.4474 | 0.5253 | 0.6912 | 4.6328 | 4.7115 | 5.1682 |
| (0.5, 0, 0.25) | 0.4610 | 0.5334 | 0.6911 | 4.6607 | 4.7113 | 5.1213 |
| (0.083, 0, 0) | 0.4959 | 0.5450 | 0.6131 | 4.3670 | 5.0195 | 5.1749 |
| (0.083, −0.125, 0) | 0.4929 | 0.5497 | 0.6090 | 4.3679 | 5.0327 | 5.1568 |
| (0.5, 0.25, 0) | 0.4469 | 0.5345 | 0.6883 | 4.6296 | 4.7125 | 5.1543 |
| (0.333, −0.25, −0.25) | 0.4723 | 0.5146 | 0.6874 | 4.5081 | 4.8388 | 5.1730 |
| (0.333, 0, −0.25) | 0.4823 | 0.5218 | 0.6871 | 4.5315 | 4.8122 | 5.1958 |
| (0.333, 0, 0.5) | 0.4893 | 0.5149 | 0.6866 | 4.5600 | 4.8275 | 5.1322 |
| (0, 0.125, 0) | 0.4899 | 0.5644 | 0.5937 | 4.3700 | 5.0614 | 5.1358 |
| (0.5, 0.5, 0.5) | 0.4474 | 0.5167 | 0.6850 | 4.6482 | 4.7693 | 5.0599 |
| (0.333, 0.25, 0.5) | 0.4902 | 0.5155 | 0.6847 | 4.6014 | 4.7771 | 5.1793 |
| (0.083, 0, −0.125) | 0.4936 | 0.5475 | 0.6164 | 4.3731 | 5.0333 | 5.1516 |
| (0.5, 0.25, −0.25) | 0.4441 | 0.5281 | 0.6807 | 4.6489 | 4.7628 | 5.0507 |
| (0, 0.125, −0.125) | 0.4920 | 0.5644 | 0.5982 | 4.3760 | 5.0594 | 5.1332 |
| (0.333, −0.25, 0.5) | 0.4629 | 0.5117 | 0.6798 | 4.5526 | 4.8795 | 5.0648 |
| (0.333, −0.25, 0) | 0.4691 | 0.5212 | 0.6794 | 4.4938 | 4.8108 | 5.2421 |
| (0.333, 0.5, 0) | 0.4636 | 0.5211 | 0.6792 | 4.5437 | 4.8014 | 5.1793 |
| (0.333, 0.5, −0.25) | 0.4526 | 0.5150 | 0.6792 | 4.5684 | 4.8541 | 5.0746 |
| (0.333, 0.25, 0.25) | 0.4788 | 0.5255 | 0.6780 | 4.5965 | 4.7915 | 5.1402 |
| (0.333, 0.5, 0.5) | 0.4665 | 0.5116 | 0.6779 | 4.5917 | 4.8121 | 5.1428 |
| (0.333, 0.5, 0.25) | 0.4749 | 0.5193 | 0.6777 | 4.5649 | 4.7761 | 5.2255 |
| (0.083, −0.125, 0.125) | 0.4915 | 0.5502 | 0.6114 | 4.3790 | 5.0141 | 5.1749 |
| (0.333, 0.25, −0.25) | 0.4648 | 0.5217 | 0.6773 | 4.5979 | 4.8117 | 5.1196 |
| (0.5, 0, 0) | 0.4447 | 0.5393 | 0.6769 | 4.6619 | 4.7427 | 5.0469 |
| (0.333, −0.25, 0.25) | 0.4607 | 0.5208 | 0.6704 | 4.5371 | 4.8307 | 5.1577 |
| (0.333, 0, 0) | 0.4626 | 0.5291 | 0.6700 | 4.5378 | 4.8355 | 5.1355 |
| (0.333, 0.25, 0) | 0.4545 | 0.5296 | 0.6699 | 4.5930 | 4.8374 | 5.0597 |
| (0.333, 0, 0.25) | 0.4617 | 0.5279 | 0.6695 | 4.5664 | 4.8656 | 5.0524 |
| (0, 0, 0.25) | 0.4750 | 0.5645 | 0.6066 | 4.3935 | 5.0499 | 5.1373 |
| (0.167, −0.25, 0.5) | 0.4706 | 0.5198 | 0.6534 | 4.4831 | 4.9562 | 5.1497 |
| (0.167, 0.5, −0.25) | 0.4756 | 0.5104 | 0.6531 | 4.5173 | 4.9481 | 5.1309 |
| (0.167, 0.5, 0.5) | 0.4880 | 0.5209 | 0.6520 | 4.5310 | 4.9118 | 5.1622 |
| (0.167, 0.25, −0.25) | 0.4982 | 0.5156 | 0.6516 | 4.4966 | 4.9243 | 5.1660 |
| (0.167, 0, 0) | 0.4974 | 0.5211 | 0.6388 | 4.4069 | 4.9517 | 5.2007 |
| (0.167, −0.25, −0.25) | 0.4744 | 0.5181 | 0.6493 | 4.4451 | 5.0126 | 5.0924 |
| (0.167, 0, −0.25) | 0.4951 | 0.5268 | 0.6481 | 4.4261 | 4.9691 | 5.1563 |
| (0.167, 0, 0.5) | 0.4719 | 0.5354 | 0.6476 | 4.4740 | 5.0116 | 5.0683 |
| (0.167, 0.25, 0.5) | 0.4890 | 0.5382 | 0.6472 | 4.5212 | 4.9364 | 5.1243 |
| (0.167, −0.25, 0) | 0.4915 | 0.5255 | 0.6350 | 4.4100 | 4.9648 | 5.1763 |
| (0, 0.25, 0) | 0.4781 | 0.5633 | 0.5961 | 4.4138 | 5.0470 | 5.1273 |
| (0.167, −0.25, 0.25) | 0.4861 | 0.5293 | 0.6392 | 4.4450 | 4.9349 | 5.2020 |
| (0.167, 0.25, 0) | 0.4737 | 0.5280 | 0.6382 | 4.4922 | 4.9556 | 5.1277 |
| (0.167, 0, 0.25) | 0.4691 | 0.5359 | 0.6368 | 4.4526 | 4.9686 | 5.1412 |
| (0.167, 0.5, 0) | 0.4706 | 0.5310 | 0.6356 | 4.4953 | 4.9917 | 5.0776 |
| (0.167, 0.5, 0.25) | 0.4852 | 0.5398 | 0.6343 | 4.5079 | 4.9353 | 5.1404 |
| (0.167, 0.25, 0.25) | 0.4702 | 0.5462 | 0.6325 | 4.5163 | 4.9883 | 5.0614 |
| (0, 0.5, 0.5) | 0.4823 | 0.5534 | 0.6245 | 4.5131 | 5.0197 | 5.0889 |
| (0, 0.25, −0.25) | 0.4878 | 0.5600 | 0.6105 | 4.4326 | 5.0414 | 5.1166 |
| (0, 0.25, 0.5) | 0.4721 | 0.5563 | 0.6235 | 4.4733 | 5.0238 | 5.1113 |
| (0, 0, 0.5) | 0.4544 | 0.5627 | 0.6191 | 4.4375 | 5.0276 | 5.1385 |
| (0, 0.5, 0.25) | 0.4748 | 0.5524 | 0.6159 | 4.4977 | 5.0211 | 5.1022 |
| (0, 0.25, 0.25) | 0.4571 | 0.5602 | 0.6107 | 4.4525 | 5.0297 | 5.1233 |
| (0, 0.5, 0) | 0.4591 | 0.5662 | 0.5978 | 4.4833 | 5.0232 | 5.1153 |

BoltzTraP2 returned 0.7037 eV for the valence band's top and 4.3529 eV for the conduction band's bottom. Their difference is a gap of 3.649 eV, against 3.623 eV in the run that relaxed the cell, which had rVV10 and other settings. A semilocal gap is too narrow, and a hybrid functional widens it by mixing in exact exchange. In separate runs in our DFT code, the dielectric-dependent hybrid of r²SCAN made this state's gap 2.620 eV wider than r²SCAN did, so for transport the two sides were moved that much further apart. That matters only for carriers that heat excites across it, and leaves the masses as they are.

A series can swing between its points, so 40 further k-points beside the edges were calculated and kept out of the fit:

| k | V1 calculated | V1 fitted | C1 calculated | C1 fitted |
| --- | --- | --- | --- | --- |
| (−0.012, 0.007, −0.018) | 0.5931 | 0.5930 | 4.3534 | 4.3534 |
| (0.045, −0.039, −0.013) | 0.5996 | 0.5989 | 4.3560 | 4.3559 |
| (−0.031, −0.024, 0.048) | 0.5982 | 0.5974 | 4.3573 | 4.3572 |
| (0.106, −0.102, 0.088) | 0.6177 | 0.6181 | 4.3774 | 4.3772 |
| (−0.012, 0.007, 0.232) | 0.6057 | 0.6055 | 4.3884 | 4.3884 |
| (0.045, −0.039, 0.237) | 0.6101 | 0.6088 | 4.3945 | 4.3947 |
| (−0.031, −0.024, 0.298) | 0.6131 | 0.6127 | 4.4050 | 4.4055 |
| (0.106, −0.102, 0.338) | 0.6303 | 0.6283 | 4.4339 | 4.4342 |
| (−0.012, 0.257, −0.018) | 0.5950 | 0.5961 | 4.4126 | 4.4126 |
| (0.045, 0.211, −0.013) | 0.6067 | 0.6012 | 4.4128 | 4.4131 |
| (−0.031, 0.226, 0.048) | 0.5963 | 0.5973 | 4.4007 | 4.4010 |
| (0.106, 0.148, 0.088) | 0.6193 | 0.6161 | 4.4290 | 4.4303 |
| (0.155, 0.007, −0.018) | 0.6361 | 0.6363 | 4.4003 | 4.4005 |
| (0.212, −0.039, −0.013) | 0.6511 | 0.6523 | 4.4263 | 4.4236 |
| (0.136, −0.024, 0.048) | 0.6284 | 0.6283 | 4.3895 | 4.3900 |
| (0.273, −0.102, 0.088) | 0.6604 | 0.6610 | 4.4721 | 4.4681 |
| (0.155, −0.243, −0.018) | 0.6317 | 0.6313 | 4.4055 | 4.4058 |
| (0.212, −0.289, −0.013) | 0.6497 | 0.6500 | 4.4338 | 4.4323 |
| (0.136, −0.274, 0.048) | 0.6229 | 0.6226 | 4.4117 | 4.4126 |
| (0.273, −0.352, 0.088) | 0.6643 | 0.6645 | 4.4798 | 4.4789 |
| (0.488, 0.007, 0.482) | 0.7035 | 0.7035 | 4.6520 | 4.6524 |
| (−0.455, −0.039, 0.487) | 0.7024 | 0.7024 | 4.6407 | 4.6459 |
| (0.469, −0.024, −0.452) | 0.7033 | 0.7032 | 4.6372 | 4.6444 |
| (−0.394, −0.102, −0.412) | 0.6945 | 0.6944 | 4.6180 | 4.6245 |
| (0.488, 0.257, 0.232) | 0.7001 | 0.7002 | 4.6232 | 4.6191 |
| (−0.455, 0.211, 0.237) | 0.7008 | 0.7005 | 4.5861 | 4.5959 |
| (0.469, 0.226, 0.298) | 0.7001 | 0.7003 | 4.6389 | 4.6292 |
| (−0.394, 0.148, 0.338) | 0.6979 | 0.6975 | 4.5582 | 4.5659 |
| (0.488, 0.257, 0.482) | 0.6946 | 0.6947 | 4.6457 | 4.6423 |
| (−0.455, 0.211, 0.487) | 0.6947 | 0.6946 | 4.6161 | 4.6248 |
| (0.469, 0.226, −0.452) | 0.6930 | 0.6929 | 4.6572 | 4.6495 |
| (−0.394, 0.148, −0.412) | 0.6849 | 0.6849 | 4.5917 | 4.5989 |
| (0.488, −0.493, −0.018) | 0.6981 | 0.6981 | 4.6103 | 4.6111 |
| (−0.455, 0.461, −0.013) | 0.6967 | 0.6966 | 4.5950 | 4.6017 |
| (0.469, 0.476, 0.048) | 0.6974 | 0.6974 | 4.6101 | 4.6094 |
| (−0.394, 0.398, 0.088) | 0.6924 | 0.6921 | 4.5482 | 4.5593 |
| (0.488, −0.493, 0.232) | 0.6916 | 0.6916 | 4.6324 | 4.6306 |
| (−0.455, 0.461, 0.237) | 0.6926 | 0.6924 | 4.6088 | 4.6181 |
| (0.469, 0.476, 0.298) | 0.6905 | 0.6906 | 4.6379 | 4.6335 |
| (−0.394, 0.398, 0.338) | 0.6879 | 0.6876 | 4.5822 | 4.5909 |

Over all the bands, weighted by how near each level is to its edge, the root mean square miss is 1.7 meV. The series doesn't overshoot the calculated edges.

### Valleys and band edges

A valley is a minimum of a band's distance from the gap. Minima with a barrier of under 15 meV between them count as one valley, which is placed at a point of symmetry if it holds one, and its depth is that of its lowest point. These lie within 0.3 eV of their edge. Copies are those that symmetry makes, less any that are joined in that way, and more copies or bands hold more carriers at the same energy.

| Carriers | k | Depth (eV) | Copies | Bands |
| --- | --- | --- | --- | --- |
| holes | (0.5, 0, 0.5) | 0.000 | 1 | 1 |
| holes | (0, 0, 0) | 0.138 | 1 | 1 |
| holes | (0, 0, 0) | 0.203 | 1 | 1 |
| electrons | (0, 0, 0) | 0.000 | 1 | 1 |

The highest valence band is 0.11 eV wide among the calculated points, and the lowest conduction band 0.31 eV.

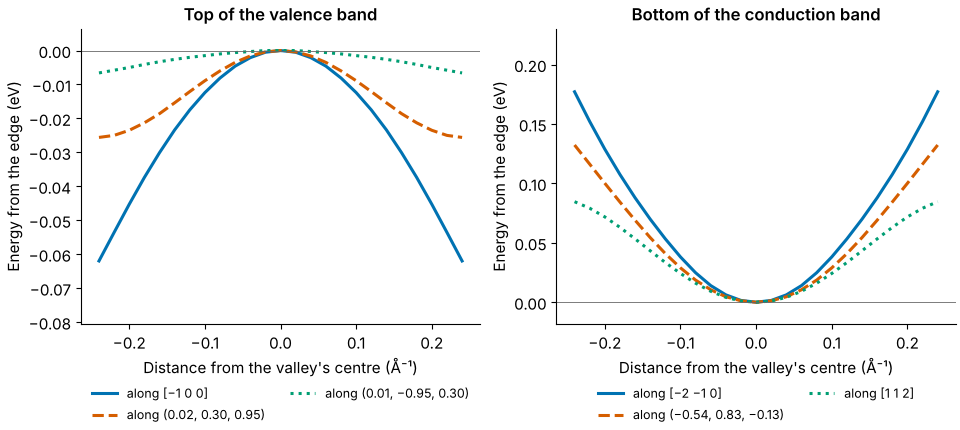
The interpolated bands of Cs6KTlZn6Au4Cl24 (S15) near each edge, in r²SCAN, along the three principal axes of that side's conductivity. Thick lines are the band at the edge, and thin ones any of the next three that come into view. The two panels have their own scales.

The band at the holes' edge, in eV from that edge, through k = (0.5, 0, 0.5):

| Distance (Å⁻¹) | Along [−1 0 0] | Along (0.02, 0.30, 0.95) | Along (0.01, −0.95, 0.30) |
| --- | --- | --- | --- |
| −0.24 | −0.0620 | −0.0256 | −0.0066 |
| −0.22 | −0.0536 | −0.0250 | −0.0058 |
| −0.20 | −0.0453 | −0.0235 | −0.0050 |
| −0.18 | −0.0374 | −0.0213 | −0.0041 |
| −0.16 | −0.0301 | −0.0186 | −0.0033 |
| −0.14 | −0.0234 | −0.0154 | −0.0026 |
| −0.12 | −0.0175 | −0.0121 | −0.0020 |
| −0.10 | −0.0124 | −0.0089 | −0.0015 |
| −0.08 | −0.0081 | −0.0060 | −0.0010 |
| −0.06 | −0.0046 | −0.0035 | −0.0006 |
| −0.04 | −0.0021 | −0.0016 | −0.0003 |
| −0.02 | −0.0005 | −0.0004 | 0.0000 |
| 0.00 | 0.0000 | 0.0000 | 0.0000 |
| 0.02 | −0.0005 | −0.0004 | 0.0000 |
| 0.04 | −0.0021 | −0.0016 | −0.0003 |
| 0.06 | −0.0046 | −0.0035 | −0.0006 |
| 0.08 | −0.0081 | −0.0060 | −0.0010 |
| 0.10 | −0.0124 | −0.0089 | −0.0015 |
| 0.12 | −0.0175 | −0.0121 | −0.0020 |
| 0.14 | −0.0234 | −0.0154 | −0.0026 |
| 0.16 | −0.0301 | −0.0186 | −0.0033 |
| 0.18 | −0.0374 | −0.0213 | −0.0041 |
| 0.20 | −0.0453 | −0.0235 | −0.0050 |
| 0.22 | −0.0536 | −0.0250 | −0.0058 |
| 0.24 | −0.0620 | −0.0256 | −0.0066 |

Its rise is its mean move away from the gap at ±0.04 Å⁻¹, and a parabola has m/mₑ = 3.81 eV Å² × k² over that rise. These masses are the fitted series' at this one point, and the next section's average over all the warm carriers. A rise that is smaller than the fit's miss of 1.7 meV gives only a rough one.

| Along | Rise (meV) | Mass (mₑ) |
| --- | --- | --- |
| [−1 0 0] | 2.10 | 2.9 |
| (0.02, 0.30, 0.95) | 1.60 | 3.8 |
| (0.01, −0.95, 0.30) | 0.30 | 20 |

The band at the electrons' edge, in eV from that edge, through k = (0, 0, 0):

| Distance (Å⁻¹) | Along [−2 −1 0] | Along (−0.54, 0.83, −0.13) | Along [1 1 2] |
| --- | --- | --- | --- |
| −0.24 | 0.1771 | 0.1323 | 0.0846 |
| −0.22 | 0.1521 | 0.1162 | 0.0791 |
| −0.20 | 0.1288 | 0.1001 | 0.0718 |
| −0.18 | 0.1075 | 0.0843 | 0.0630 |
| −0.16 | 0.0879 | 0.0690 | 0.0533 |
| −0.14 | 0.0699 | 0.0544 | 0.0433 |
| −0.12 | 0.0533 | 0.0409 | 0.0334 |
| −0.10 | 0.0381 | 0.0289 | 0.0242 |
| −0.08 | 0.0248 | 0.0186 | 0.0160 |
| −0.06 | 0.0140 | 0.0105 | 0.0092 |
| −0.04 | 0.0062 | 0.0046 | 0.0041 |
| −0.02 | 0.0015 | 0.0012 | 0.0010 |
| 0.00 | 0.0000 | 0.0000 | 0.0000 |
| 0.02 | 0.0015 | 0.0012 | 0.0010 |
| 0.04 | 0.0062 | 0.0046 | 0.0041 |
| 0.06 | 0.0140 | 0.0105 | 0.0092 |
| 0.08 | 0.0248 | 0.0186 | 0.0160 |
| 0.10 | 0.0381 | 0.0289 | 0.0242 |
| 0.12 | 0.0533 | 0.0409 | 0.0334 |
| 0.14 | 0.0699 | 0.0544 | 0.0433 |
| 0.16 | 0.0879 | 0.0690 | 0.0533 |
| 0.18 | 0.1075 | 0.0843 | 0.0630 |
| 0.20 | 0.1288 | 0.1001 | 0.0718 |
| 0.22 | 0.1521 | 0.1162 | 0.0791 |
| 0.24 | 0.1771 | 0.1323 | 0.0846 |

Its rises and masses are found in the same way.

| Along | Rise (meV) | Mass (mₑ) |
| --- | --- | --- |
| [−2 −1 0] | 6.20 | 0.98 |
| (−0.54, 0.83, −0.13) | 4.60 | 1.3 |
| [1 1 2] | 4.10 | 1.5 |

### Effective masses

The mass that counts for conduction averages over every valley and band that the carriers occupy. With one time τ between collisions, σ = ne²τ/m, so the calculated σ/τ and n give the tensor 1/m without any knowledge of τ.

For holes at 300 K, BoltzTraP2 returned these densities and conductivities, with σ/τ in 10¹⁶ S/(m s):

| Fermi level into the band (eV) | Holes per cm³ | xx | xy | xz | yy | yz | zz |
| --- | --- | --- | --- | --- | --- | --- | --- |
| −0.270 | 1.29×10¹⁶ | 0.0085 | 0.0000 | −0.0001 | 0.0003 | 0.0003 | 0.0011 |
| −0.250 | 2.80×10¹⁶ | 0.0183 | 0.0000 | −0.0003 | 0.0007 | 0.0006 | 0.0024 |
| −0.230 | 6.07×10¹⁶ | 0.0397 | 0.0000 | −0.0007 | 0.0015 | 0.0013 | 0.0053 |
| −0.210 | 1.32×10¹⁷ | 0.0861 | 0.0000 | −0.0014 | 0.0033 | 0.0029 | 0.0114 |
| −0.190 | 2.85×10¹⁷ | 0.1867 | 0.0000 | −0.0031 | 0.0072 | 0.0062 | 0.0247 |
| −0.170 | 6.18×10¹⁷ | 0.4045 | −0.0001 | −0.0067 | 0.0156 | 0.0134 | 0.0536 |
| −0.150 | 1.34×10¹⁸ | 0.8760 | −0.0002 | −0.0146 | 0.0337 | 0.0290 | 0.1159 |
| −0.130 | 2.90×10¹⁸ | 1.8952 | −0.0003 | −0.0316 | 0.0728 | 0.0625 | 0.2505 |
| −0.110 | 6.26×10¹⁸ | 4.0905 | −0.0004 | −0.0684 | 0.1567 | 0.1340 | 0.5392 |
| −0.090 | 1.35×10¹⁹ | 8.7854 | 0.0000 | −0.1473 | 0.3341 | 0.2838 | 1.1518 |
| −0.070 | 2.87×10¹⁹ | 18.6738 | 0.0043 | −0.3150 | 0.6993 | 0.5859 | 2.4199 |
| −0.050 | 6.02×10¹⁹ | 38.8514 | 0.0273 | −0.6645 | 1.4093 | 1.1455 | 4.9154 |

Between those rows, the 1.0×10¹⁷ holes per cm³ of a net doping of 10¹⁷ have this σ/τ, in the same unit:

```
    0.065452    -0.000013    -0.001091
   -0.000013     0.002523     0.002169
   -0.001091     0.002169     0.008669
```

Dividing by ne²/mₑ = 0.2818, also in that unit, gives 1/m in 1/mₑ:

```
    0.23227    -0.00005    -0.00387
   -0.00005     0.00895     0.00770
   -0.00387     0.00770     0.03076
```

Its principal masses are 4.3 along [1 0 0], over 30 along (0.02, 0.30, 0.95) and over 30 along (0.00, 0.95, −0.30). The conductivity mass of grains side by side is their harmonic mean, 11.0 mₑ. The Fermi level lies 0.217 eV from the edge, inside the gap, where one parabolic band of free electrons would hold 5.65×10¹⁵ per cm³. The density-of-states mass is therefore (1.00×10¹⁷/5.65×10¹⁵)^(2/3) = 6.79 mₑ.

With four different tenths of the k-points left out of the fit, though never the two at the edges, the conductivity mass is 11.13, 11.11, 11.09 and 10.98. Its largest change, 0.096 mₑ, is taken as the error from the sampling.

For electrons at 300 K, BoltzTraP2 returned these densities and conductivities, with σ/τ in 10¹⁶ S/(m s):

| Fermi level into the band (eV) | Electrons per cm³ | xx | xy | xz | yy | yz | zz |
| --- | --- | --- | --- | --- | --- | --- | --- |
| −0.210 | 1.28×10¹⁶ | 0.0267 | 0.0036 | −0.0008 | 0.0232 | −0.0016 | 0.0145 |
| −0.190 | 2.77×10¹⁶ | 0.0579 | 0.0078 | −0.0017 | 0.0502 | −0.0034 | 0.0314 |
| −0.170 | 6.01×10¹⁶ | 0.1255 | 0.0169 | −0.0036 | 0.1089 | −0.0073 | 0.0680 |
| −0.150 | 1.30×10¹⁷ | 0.2718 | 0.0367 | −0.0078 | 0.2359 | −0.0159 | 0.1473 |
| −0.130 | 2.82×10¹⁷ | 0.5884 | 0.0794 | −0.0170 | 0.5106 | −0.0344 | 0.3188 |
| −0.110 | 6.10×10¹⁷ | 1.2723 | 0.1715 | −0.0366 | 1.1037 | −0.0743 | 0.6887 |
| −0.090 | 1.32×10¹⁸ | 2.7428 | 0.3693 | −0.0788 | 2.3775 | −0.1600 | 1.4821 |
| −0.070 | 2.82×10¹⁸ | 5.8766 | 0.7894 | −0.1681 | 5.0857 | −0.3420 | 3.1636 |
| −0.050 | 5.98×10¹⁸ | 12.4332 | 1.6618 | −0.3522 | 10.7230 | −0.7200 | 6.6406 |
| −0.030 | 1.24×10¹⁹ | 25.6741 | 3.3963 | −0.7128 | 21.9876 | −1.4717 | 13.4935 |
| −0.010 | 2.48×10¹⁹ | 50.8329 | 6.5898 | −1.3567 | 42.9372 | −2.8550 | 25.8924 |
| +0.010 | 4.67×10¹⁹ | 94.6006 | 11.8210 | −2.3482 | 77.9041 | −5.1133 | 45.5366 |
| +0.030 | 8.20×10¹⁹ | 163.3760 | 19.2094 | −3.5896 | 128.8740 | −8.2641 | 71.6266 |

Between those rows, the 1.0×10¹⁷ electrons per cm³ of a net doping of 10¹⁷ have this σ/τ, in the same unit:

```
    0.2087     0.0282    -0.0060
    0.0282     0.1812    -0.0122
   -0.0060    -0.0122     0.1131
```

Dividing by ne²/mₑ = 0.2818, also in that unit, gives 1/m in 1/mₑ:

```
    0.741     0.100    -0.021
    0.100     0.643    -0.043
   -0.021    -0.043     0.401
```

Its principal masses are 1.2 along [2 1 0], 1.7 along (−0.55, 0.83, −0.13) and 2.5 along [1 1 2]. The conductivity mass of grains side by side is their harmonic mean, 1.68 mₑ. The Fermi level lies 0.157 eV from the edge, inside the gap, where one parabolic band of free electrons would hold 5.82×10¹⁶ per cm³. The density-of-states mass is therefore (1.00×10¹⁷/5.82×10¹⁶)^(2/3) = 1.44 mₑ.

With four different tenths of the k-points left out of the fit, though never the two at the edges, the conductivity mass is 1.692, 1.665, 1.680 and 1.677. Its largest change, 0.016 mₑ, is taken as the error from the sampling. BoltzTraP2's four fits and sums, for both carriers, took 13 s on 4 CPUs (Intel Xeon).

Hotter carriers reach further from the edge, where a band is no longer a parabola and other valleys begin:

| Carriers | T (K) | Lightest | Middle | Heaviest | Conductivity mass | Density-of-states mass |
| --- | --- | --- | --- | --- | --- | --- |
| holes | 300 | 4.30 | over 30 | over 30 | 11.0 | 6.79 |
| holes | 600 | 6.54 | over 30 | over 30 | 17.3 | 5.18 |
| holes | 900 | 9.52 | over 30 | over 30 | 25.0 | 4.42 |
| electrons | 300 | 1.24 | 1.71 | 2.54 | 1.68 | 1.44 |
| electrons | 600 | 1.54 | 2.70 | 5.21 | 2.47 | 1.62 |
| electrons | 900 | 1.81 | 4.09 | 8.61 | 3.28 | 1.64 |

### The undoped crystal

A band holds carriers as N = 2(m kT/2πħ²)^(3/2) levels at its edge would, with m the density-of-states mass above. Heat then excites nᵢ = √(N_c N_v) exp(−E_g/2kT) of each kind. The gap is 3.649 + 2.620 = 6.269 eV, with the correction from the dielectric-dependent hybrid of r²SCAN, and is kept at its value for atoms at rest. Hybrids differ in how much exact exchange they mix in, and so in the gap. In the calculation of this polymorph's optics, HSE06 widens it by 4.549 − 3.622 = 0.927 eV. That would multiply nᵢ at 300 K by exp((2.620 − 0.927) eV/2kT), which is about 1.7×10¹⁴, and shows how uncertain nᵢ is.

| T (K) | N_c (per cm³) | N_v (per cm³) | E_g/2kT | nᵢ (per cm³) | Fermi level above the valence top (eV) |
| --- | --- | --- | --- | --- | --- |
| 300 | 4.31×10¹⁹ | 4.44×10²⁰ | 121.25 | 3.03×10⁻³³ | 3.165 |
| 600 | 1.46×10²⁰ | 8.37×10²⁰ | 60.63 | 1.64×10⁻⁶ | 3.180 |
| 900 | 2.74×10²⁰ | 1.21×10²¹ | 40.42 | 1610 | 3.192 |

### The Hall effect

With one kind of carrier alone, a Hall measurement gives n/r in place of the carriers' density n. With one time between collisions, the factor r is 1 for a single parabolic band, and departs from it where bands are warped or where light and heavy carriers conduct together. The sums were taken on a mesh of 63×45×45. For each carrier, S is the sum of v²(−∂f/∂E) along an axis, in 1/mₑ, and A is that of the slopes times the band's curvature in the plane of two axes, in 1/mₑ². For a field along axis 3, r₃ = A₁₂/(S₁S₂), and likewise for the others. None is given where the carriers would have to move along an axis with a mass over 3, since they would hop. A time that changes with energy would raise r. The fit and these sums took 7 s on 16 CPUs (AMD EPYC).

For electrons, axes 1, 2 and 3 lie along [−2 −1 0], (−0.55, 0.83, −0.13) and [1 1 2].

| T (K) | Per cm³ | S₁ | S₂ | S₃ | A₂₃ | A₁₃ | A₁₂ | r₁ | r₂ | r₃ |
| --- | --- | --- | --- | --- | --- | --- | --- | --- | --- | --- |
| 300 | 10¹⁷ | 0.8074 | 0.5840 | 0.3939 | 0.2546 | 0.3455 | 0.4833 | 1.11 | 1.09 | 1.02 |
| 300 | 10¹⁹ | 0.7983 | 0.5766 | 0.3819 | 0.2447 | 0.3321 | 0.4719 | 1.11 | 1.09 | 1.03 |
| 300 | 10²⁰ | 0.7295 | 0.5178 | 0.2888 | 0.1726 | 0.2358 | 0.3878 | 1.15 | 1.12 | 1.03 |
| 600 | 10¹⁷ | 0.6145 | 0.4062 | 0.1925 | 0.1123 | 0.1566 | 0.2737 | 1.44 | 1.32 | 1.14 |
| 600 | 10¹⁹ | 0.6107 | 0.4026 | 0.1885 | 0.1094 | 0.1528 | 0.2695 | 1.44 | 1.33 | 1.14 |
| 600 | 10²⁰ | 0.5783 | 0.3724 | 0.1563 | 0.08723 | 0.1234 | 0.2351 | 1.50 | 1.37 | 1.16 |
| 900 | 10¹⁷ | 0.4938 | 0.3027 | 0.1169 | 0.06359 | 0.09114 | 0.1756 | 1.80 | 1.58 | 1.30 |
| 900 | 10¹⁹ | 0.4914 | 0.3006 | 0.1152 | 0.06243 | 0.08959 | 0.1734 | 1.80 | 1.59 | 1.31 |
| 900 | 10²⁰ | 0.4703 | 0.2820 | 0.1005 | 0.05290 | 0.07682 | 0.1552 | 1.87 | 1.63 | 1.33 |

### Limits

A mass's error bar is its largest change when a tenth of the k-points is left out of the fit. That covers the sampling alone, and not the functional or the model. Spin–orbit coupling is left out of S15, though heavy elements make up much of a band edge in the run that relaxed the cell, so that side's mass is uncertain. No Boltzmann mobility is given for holes. The holes' conductivity mass is over 3 electron masses, so they would go only about an atomic spacing between collisions, and band transport doesn't describe them. No Boltzmann mobility is given for electrons. It would need the static permittivity and the elastic constants of this cell from DFT. Whether the crystal can be doped is a question for its defects.

## Thermoelectric transport in Cs6KTlZn6Au4Cl24 (S15)

The bands are VASP's, in r²SCAN, with a Hubbard U where the polymorph has one.

The values are those of state S15, which stands for the polymorph. The bands, and any rates of scattering, are those of the calculation of the carriers.

### From the bands alone

The Seebeck coefficient S is the mean entropy that a carrier takes with it, over its charge. It depends on how the time between collisions changes with energy, and not on its size, so with few carriers, all of one kind, the bands nearly settle it. Rigid bands are filled to each doping. Two simple models show how much it hangs on the scattering: one time for all carriers, and a rate in proportion to the density of states, as sound waves give. σ/τ is the conductivity for each second of that one time. A mean S is tr(σS)/tr σ, in which each direction counts by its conductivity, so off-diagonal terms can put it outside the three entries shown. The second model's rate can turn the sign of S, which is that model's doing and no prediction. Where heat excites about as many carriers as the doping gives, electrons and holes cancel in S, which then hangs on the gap and on the ratio of their times.

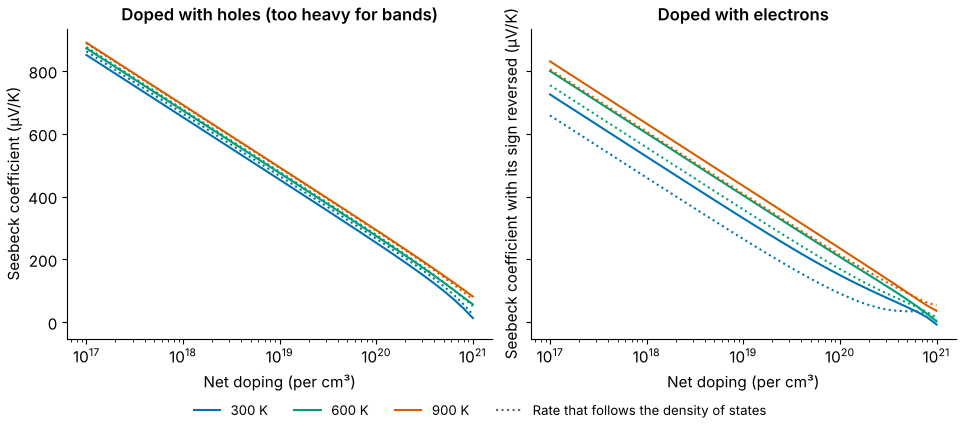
The Seebeck coefficient of Cs6KTlZn6Au4Cl24 (S15) from its bands alone, for grains side by side. Solid lines give every carrier the same time between collisions, and dotted ones a rate of scattering in proportion to the density of states. Where the carriers are too heavy for bands, the values are only formal.

With holes, which are too heavy for band transport, so that these are formal values, BoltzTraP2's sums give the following, with S in μV/K:

| T (K) | Net doping per cm³ | Fermi level into the band (eV) | S xx | S yy | S zz | Mean S | Mean S in the second model | σ/τ (S/(m s)) |
| --- | --- | --- | --- | --- | --- | --- | --- | --- |
| 300 | 10¹⁷ | −0.217 | +858 | +815 | +833 | +851 | +862 | 2.55×10¹⁴ |
| 300 | 3×10¹⁷ | −0.189 | +763 | +720 | +738 | +756 | +768 | 7.66×10¹⁴ |
| 300 | 10¹⁸ | −0.158 | +659 | +616 | +634 | +652 | +664 | 2.55×10¹⁵ |
| 300 | 3×10¹⁸ | −0.129 | +565 | +522 | +539 | +558 | +569 | 7.66×10¹⁵ |
| 300 | 10¹⁹ | −0.098 | +461 | +418 | +435 | +454 | +466 | 2.55×10¹⁶ |
| 300 | 3×10¹⁹ | −0.069 | +365 | +322 | +340 | +359 | +371 | 7.59×10¹⁶ |
| 300 | 10²⁰ | −0.036 | +259 | +215 | +233 | +253 | +266 | 2.47×10¹⁷ |
| 300 | 3×10²⁰ | −0.001 | +156 | +113 | +131 | +151 | +166 | 6.88×10¹⁷ |
| 300 | 10²¹ | +0.059 | +12 | +14 | +7 | +13 | +24 | 1.53×10¹⁸ |
| 600 | 10¹⁷ | −0.467 | +872 | +878 | +872 | +872 | +876 | 1.63×10¹⁴ |
| 600 | 3×10¹⁷ | −0.410 | +778 | +783 | +777 | +777 | +782 | 4.90×10¹⁴ |
| 600 | 10¹⁸ | −0.348 | +674 | +680 | +673 | +674 | +678 | 1.63×10¹⁵ |
| 600 | 3×10¹⁸ | −0.291 | +579 | +585 | +579 | +579 | +583 | 4.89×10¹⁵ |
| 600 | 10¹⁹ | −0.229 | +475 | +482 | +475 | +475 | +479 | 1.63×10¹⁶ |
| 600 | 3×10¹⁹ | −0.171 | +380 | +387 | +380 | +380 | +384 | 4.84×10¹⁶ |
| 600 | 10²⁰ | −0.107 | +274 | +284 | +276 | +274 | +278 | 1.57×10¹⁷ |
| 600 | 3×10²⁰ | −0.043 | +174 | +194 | +180 | +175 | +177 | 4.36×10¹⁷ |
| 600 | 10²¹ | +0.048 | +52 | +121 | +88 | +57 | +51 | 1.03×10¹⁸ |
| 900 | 10¹⁷ | −0.729 | +887 | +927 | +907 | +890 | +888 | 1.13×10¹⁴ |
| 900 | 3×10¹⁷ | −0.644 | +792 | +833 | +812 | +795 | +793 | 3.38×10¹⁴ |
| 900 | 10¹⁸ | −0.551 | +688 | +729 | +709 | +692 | +690 | 1.13×10¹⁵ |
| 900 | 3×10¹⁸ | −0.465 | +594 | +635 | +614 | +597 | +595 | 3.38×10¹⁵ |
| 900 | 10¹⁹ | −0.372 | +490 | +531 | +510 | +493 | +491 | 1.12×10¹⁶ |
| 900 | 3×10¹⁹ | −0.286 | +395 | +437 | +416 | +398 | +396 | 3.35×10¹⁶ |
| 900 | 10²⁰ | −0.190 | +290 | +334 | +312 | +293 | +291 | 1.09×10¹⁷ |
| 900 | 3×10²⁰ | −0.098 | +191 | +243 | +218 | +195 | +191 | 3.03×10¹⁷ |
| 900 | 10²¹ | +0.022 | +74 | +151 | +120 | +82 | +72 | 7.59×10¹⁷ |

With four different tenths of the k-points left out of the fit, the mean S at 300 K and 10¹⁹ holes per cm³ is +453.9, +453.3, +453.9 and +454.1.

With electrons, BoltzTraP2's sums give the following, with S in μV/K:

| T (K) | Net doping per cm³ | Fermi level into the band (eV) | S xx | S yy | S zz | Mean S | Mean S in the second model | σ/τ (S/(m s)) |
| --- | --- | --- | --- | --- | --- | --- | --- | --- |
| 300 | 10¹⁷ | −0.157 | −750 | −718 | −693 | −725 | −658 | 1.68×10¹⁵ |
| 300 | 3×10¹⁷ | −0.128 | −656 | −623 | −598 | −631 | −564 | 5.03×10¹⁵ |
| 300 | 10¹⁸ | −0.097 | −552 | −520 | −495 | −527 | −460 | 1.67×10¹⁶ |
| 300 | 3×10¹⁸ | −0.068 | −458 | −425 | −400 | −433 | −366 | 5.01×10¹⁶ |
| 300 | 10¹⁹ | −0.036 | −356 | −323 | −297 | −331 | −265 | 1.65×10¹⁷ |
| 300 | 3×10¹⁹ | −0.004 | −267 | −231 | −205 | −241 | −177 | 4.79×10¹⁷ |
| 300 | 10²⁰ | +0.038 | −180 | −136 | −106 | −150 | −91 | 1.44×10¹⁸ |
| 300 | 3×10²⁰ | +0.091 | −111 | −49 | −18 | −79 | −41 | 3.42×10¹⁸ |
| 300 | 10²¹ | +0.202 | −5 | +73 | +65 | +7 | −5 | 5.94×10¹⁸ |
| 600 | 10¹⁷ | −0.377 | −831 | −774 | −752 | −800 | −755 | 1.14×10¹⁵ |
| 600 | 3×10¹⁷ | −0.320 | −736 | −679 | −658 | −705 | −660 | 3.42×10¹⁵ |
| 600 | 10¹⁸ | −0.257 | −633 | −575 | −554 | −602 | −556 | 1.14×10¹⁶ |
| 600 | 3×10¹⁸ | −0.200 | −538 | −481 | −459 | −507 | −462 | 3.41×10¹⁶ |
| 600 | 10¹⁹ | −0.137 | −434 | −377 | −355 | −403 | −359 | 1.13×10¹⁷ |
| 600 | 3×10¹⁹ | −0.079 | −340 | −282 | −260 | −309 | −266 | 3.32×10¹⁷ |
| 600 | 10²⁰ | −0.009 | −238 | −177 | −156 | −208 | −170 | 1.04×10¹⁸ |
| 600 | 3×10²⁰ | +0.067 | −144 | −76 | −58 | −116 | −92 | 2.64×10¹⁸ |
| 600 | 10²¹ | +0.206 | −18 | +66 | +40 | −3 | −16 | 4.76×10¹⁸ |
| 900 | 10¹⁷ | −0.614 | −856 | −796 | −785 | −831 | −805 | 8.58×10¹⁴ |
| 900 | 3×10¹⁷ | −0.529 | −762 | −702 | −691 | −736 | −710 | 2.57×10¹⁵ |
| 900 | 10¹⁸ | −0.435 | −658 | −598 | −587 | −632 | −607 | 8.57×10¹⁵ |
| 900 | 3×10¹⁸ | −0.350 | −563 | −503 | −492 | −538 | −512 | 2.57×10¹⁶ |
| 900 | 10¹⁹ | −0.256 | −460 | −399 | −388 | −434 | −409 | 8.52×10¹⁶ |
| 900 | 3×10¹⁹ | −0.169 | −365 | −304 | −293 | −339 | −315 | 2.52×10¹⁷ |
| 900 | 10²⁰ | −0.069 | −260 | −198 | −188 | −235 | −215 | 8.01×10¹⁷ |
| 900 | 3×10²⁰ | +0.035 | −163 | −95 | −91 | −140 | −129 | 2.10×10¹⁸ |
| 900 | 10²¹ | +0.206 | −52 | +41 | −10 | −36 | −53 | 4.24×10¹⁸ |

With four different tenths of the k-points left out of the fit, the mean S at 300 K and 10¹⁹ electrons per cm³ is −332.4, −329.6, −330.6 and −331.3.

### Limits

The error bar on a Seebeck coefficient from the bands alone is its largest change when a tenth of the k-points is left out of the fit. That covers the sampling alone, and not the functional or the model. Spin–orbit coupling is left out of S15, though heavy elements make up much of a band edge in the run that relaxed the cell, so that side's mass is uncertain. No power factor is given for holes. The holes' conductivity mass is over 3 electron masses, so they would go only about an atomic spacing between collisions, and band transport doesn't describe them. No power factor is given for electrons. It would need the static permittivity and the elastic constants of this cell from DFT. The holes are so heavy that they may hop, and the Seebeck coefficient of a band then doesn't apply. The bands are taken as rigid, and as they are at 0 K. Whether the crystal can be doped so far, or survives these temperatures, isn't decided here.
